# Simulated properties of MnSn4HN3, polymorph F2

The nominal charges in MnSn4HN3 are Mn +2, Sn +2, H -1 and N -3. A structure search gave the polymorphs and their orderings their names. “The learned potential” is the interatomic potential of that search. Our DFT code, like VASP, is a plane-wave DFT code. These logs supplement a report on the compound, whose other calculations supply the inputs that aren't derived here.

F2-1, one ordering of polymorph F2, as partly relaxed in r²SCAN+rVV10 with no U, in fractional coordinates:
P1; a 6.795, b 8.848, c 16.659, α 98.8, β 94.9, γ 101.6
Mn 0.645 0.980 0.504
Mn 0.737 0.938 0.046
Mn 0.974 0.315 0.507
Mn 0.899 0.598 0.057
Mn 0.131 0.812 0.673
Mn 0.811 0.651 0.510
Sn 0.723 0.900 0.870
Sn 0.797 0.805 0.328
Sn 0.645 0.819 0.694
Sn 0.497 0.181 0.865
Sn 0.086 0.285 0.134
Sn 0.145 0.170 0.323
Sn 0.471 0.143 0.691
Sn 0.303 0.647 0.510
Sn 0.826 0.509 0.873
Sn 0.977 0.483 0.334
Sn 0.813 0.491 0.696
Sn 0.136 0.979 0.501
Sn 0.152 0.832 0.847
Sn 0.226 0.921 0.020
Sn 0.321 0.790 0.325
Sn 0.482 0.312 0.508
Sn 0.050 0.228 0.863
Sn 0.592 0.292 0.135
Sn 0.650 0.161 0.330
Sn 0.973 0.151 0.689
Sn 0.383 0.564 0.872
Sn 0.425 0.639 0.142
Sn 0.486 0.480 0.333
Sn 0.304 0.486 0.696
H 0.475 0.932 0.144
H 0.296 0.213 0.008
H 0.174 0.456 0.018
H 0.022 0.878 0.142
H 0.795 0.218 0.008
H 0.533 0.459 0.018
N 0.463 0.856 0.089
N 0.678 0.020 0.633
N 0.849 0.855 0.460
N 0.013 0.360 0.635
N 0.296 0.170 0.062
N 0.189 0.192 0.462
N 0.349 0.690 0.639
N 0.143 0.494 0.076
N 0.016 0.526 0.467
N 0.977 0.842 0.080
N 0.176 0.024 0.630
N 0.351 0.854 0.465
N 0.513 0.354 0.637
N 0.795 0.182 0.063
N 0.686 0.192 0.463
N 0.841 0.689 0.638
N 0.609 0.499 0.075
N 0.517 0.527 0.470
Mn has 3 or 4 N at 2.03–2.11 Å; Sn has 0 to 4 N at 2.03–2.28 Å; H–N contacts of 1.03 Å.
By those neighbours, the Mn polyhedra share corners with one another and form isolated groups and chains; the Sn polyhedra share corners with one another and form isolated groups and sheets. All the bonds between cations and anions together form isolated groups and sheets.

F2-8, an ordering of polymorph F2, as partly relaxed in r²SCAN+rVV10 with no U, in fractional coordinates:
P1; a 6.796, b 8.845, c 16.711, α 98.2, β 96.5, γ 101.7
Mn 0.616 0.805 0.672
Mn 0.286 0.647 0.509
Mn 0.942 0.611 0.056
Mn 0.119 0.976 0.503
Mn 0.267 0.946 0.045
Mn 0.448 0.306 0.508
Sn 0.612 0.975 0.502
Sn 0.718 0.880 0.846
Sn 0.758 0.936 0.019
Sn 0.748 0.785 0.325
Sn 0.958 0.310 0.506
Sn 0.502 0.171 0.865
Sn 0.133 0.301 0.135
Sn 0.111 0.159 0.328
Sn 0.459 0.142 0.690
Sn 0.827 0.501 0.875
Sn 0.940 0.480 0.329
Sn 0.795 0.480 0.697
Sn 0.164 0.832 0.871
Sn 0.281 0.799 0.328
Sn 0.135 0.813 0.695
Sn 0.052 0.218 0.866
Sn 0.631 0.298 0.135
Sn 0.615 0.165 0.324
Sn 0.961 0.139 0.691
Sn 0.781 0.642 0.511
Sn 0.379 0.553 0.869
Sn 0.480 0.650 0.141
Sn 0.438 0.476 0.339
Sn 0.303 0.485 0.693
H 0.574 0.942 0.143
H 0.326 0.224 0.010
H 0.214 0.472 0.017
H 0.995 0.891 0.141
H 0.828 0.231 0.006
H 0.572 0.463 0.017
N 0.521 0.868 0.088
N 0.662 0.020 0.631
N 0.822 0.849 0.465
N 0.999 0.350 0.636
N 0.332 0.188 0.066
N 0.156 0.187 0.462
N 0.324 0.684 0.636
N 0.187 0.511 0.075
N 0.989 0.524 0.467
N 0.992 0.855 0.080
N 0.161 0.013 0.633
N 0.322 0.852 0.461
N 0.498 0.351 0.636
N 0.832 0.186 0.060
N 0.662 0.188 0.462
N 0.835 0.684 0.640
N 0.655 0.505 0.074
N 0.490 0.520 0.472
Mn has 3 or 4 N at 2.03–2.11 Å; Sn has 0 to 4 N at 2.03–2.30 Å; H–N contacts of 1.03 Å.
By those neighbours, the Mn polyhedra share corners with one another and form isolated groups and chains; the Sn polyhedra share corners with one another and form isolated groups and sheets. All the bonds between cations and anions together form isolated groups and sheets.

A calculation below may use another cell or other axes, or relax the structure again.

## Magnetism of MnSn4HN3, polymorph F2

These runs look for the magnetic ground state. They fix a Hubbard U, try several fillings of the open shells, and go on to compare spin orders where there are any to compare.

Starting structure, polymorph F2 (state F2-22), from a relaxation in r²SCAN+rVV10 that didn't meet its tolerances
atoms  volume (Å³ an atom)
54     17.722

Our DFT code, linear response in r²SCAN+U, polymorph F2, in a first state, with U in = Mn 4.0 eV, cell repeated 1×1×1
Crystal: 54 atoms, lattice volume = 956.967 Å³
Mn (atom 1 and its equivalents): n₀ = 5.2222, χ₀ = -0.0902 eV⁻¹, χ = -0.0612 eV⁻¹, U = 5.212 eV
Mn (atom 8 and its equivalents): n₀ = 5.2259, χ₀ = -0.0873 eV⁻¹, χ = -0.0627 eV⁻¹, U = 4.493 eV
Mn (atom 10 and its equivalents): n₀ = 5.2179, χ₀ = -0.1074 eV⁻¹, χ = -0.0635 eV⁻¹, U = 6.340 eV
Mn (atom 24 and its equivalents): n₀ = 5.1912, χ₀ = -0.0709 eV⁻¹, χ = -0.0549 eV⁻¹, U = 4.123 eV
Mn (atom 35 and its equivalents): n₀ = 5.2228, χ₀ = -0.0819 eV⁻¹, χ = -0.0603 eV⁻¹, U = 4.363 eV
Mn (atom 37 and its equivalents): n₀ = 5.2177, χ₀ = -0.1079 eV⁻¹, χ = -0.0634 eV⁻¹, U = 6.408 eV

Our DFT code, linear response in r²SCAN+U, polymorph F2, in the lowest state of the search below, with U in = Mn 5.16 eV, cell repeated 1×1×1
Crystal: 54 atoms, lattice volume = 956.967 Å³
Mn (atom 1 and its equivalents): n₀ = 5.2054, χ₀ = -0.0732 eV⁻¹, χ = -0.0537 eV⁻¹, U = 4.967 eV
Mn (atom 8 and its equivalents): n₀ = 5.2036, χ₀ = -0.0722 eV⁻¹, χ = -0.0548 eV⁻¹, U = 4.396 eV
Mn (atom 10 and its equivalents): n₀ = 5.2037, χ₀ = -0.0765 eV⁻¹, χ = -0.0541 eV⁻¹, U = 5.427 eV
Mn (atom 24 and its equivalents): n₀ = 5.1701, χ₀ = -0.0580 eV⁻¹, χ = -0.0470 eV⁻¹, U = 4.014 eV
Mn (atom 35 and its equivalents): n₀ = 5.2002, χ₀ = -0.0679 eV⁻¹, χ = -0.0526 eV⁻¹, U = 4.263 eV
Mn (atom 37 and its equivalents): n₀ = 5.2036, χ₀ = -0.0761 eV⁻¹, χ = -0.0538 eV⁻¹, U = 5.430 eV



Occupation-matrix control in r²SCAN+U, polymorph F2, Mn with 5 electrons: 5 of 5 starts converged (the shell has 1 high-spin filling), and the lowest 5 are listed
start                        above lowest (eV an ion)  gap (eV)  moments (μB)
↑ z2 xz yz x2-y2 xy, ↓ none  0.0000                    0.00      Mn |m| 3.98 to 4.08
↑ z2 xz yz x2-y2, ↓ z2       1.2412                    0.00      Mn |m| 2.46 to 4.06
↑ z2 xz yz x2-y2, ↓ x2-y2    1.5569                    0.00      Mn |m| 2.46 to 3.99
↑ z2 yz x2-y2, ↓ z2 x2-y2    2.3858                    0.00      Mn |m| 0.73 to 0.88
↑ z2 xz x2-y2, ↓ z2 x2-y2    2.3882                    0.00      N |m| 0.00 to 0.10 Mn |m| 0.73 to 0.87

Our DFT code, U-ramping in r²SCAN+U, polymorph F2 (some columns)
ramp step   1: up U = 0.0000 eV  F+E_penalty+E_count = -175372.74773114 eV  (n_scf = 26, accepted)
ramp step   2: up U = 0.2500 eV  F+E_penalty+E_count = -175372.33004827 eV  (n_scf = 12, accepted)
ramp step   3: up U = 0.5000 eV  F+E_penalty+E_count = -175371.92524703 eV  (n_scf = 12, accepted)
ramp step   4: up U = 1.0000 eV  F+E_penalty+E_count = -175371.15142506 eV  (n_scf = 12, accepted)
ramp step   5: up U = 1.5000 eV  F+E_penalty+E_count = -175370.42148062 eV  (n_scf = 12, accepted)
ramp step   6: up U = 2.2500 eV  F+E_penalty+E_count = -175369.40373772 eV  (n_scf = 17, accepted)
ramp step   7: up U = 3.0000 eV  F+E_penalty+E_count = -175368.47387342 eV  (n_scf = 16, accepted)
ramp step   8: up U = 3.7500 eV  F+E_penalty+E_count = -175367.62454227 eV  (n_scf = 17, accepted)
ramp step   9: up U = 4.5000 eV  F+E_penalty+E_count = -175366.84527979 eV  (n_scf = 15, accepted)
ramp step  10: up U = 5.1600 eV  F+E_penalty+E_count = -175366.20852416 eV  (n_scf = 12, accepted)

The routes to the ground state at that U, polymorph F2. Each is named for its start, which the run is free to leave. The fillings tried have the nominal charge's count of electrons, or one within an electron of it. Where none of them beat the state that the search began with, an element's lowest filling is that state's
route                          E (eV)         gap (eV)  moments (μB)
lowest of all                  -175366.50035  0.0       Mn +3.96,-3.99,-3.95,-4.08,+4.04,+3.96
each element's lowest filling  -175366.20628  0.0       Mn +3.98,+4.01,+3.98,+4.08,+4.06,+3.98
Our code's search              -175366.50035  0.0       Mn +3.96,-3.99,-3.95,-4.08,+4.04,+3.96
U-ramping                      -175366.20629  0.0       Mn +3.98,+4.01,+3.98,+4.08,+4.06,+3.98

Unlike fillings after relaxation of the cell and atoms in r²SCAN+U+D4, polymorph F2. The spin orders are calculated on filling 1
state                      atoms  volume (Å³ an atom)  space group  E (eV)         gap (eV)  moments (μB)
filling 1                  54     18.162               P1           -175373.05159  0.0       Mn +4.10,+4.15,+4.11,+4.19,+4.15,+4.11
filling 2 (stopped short)  54     17.951               P1           -175364.98312  0.0       Mn +2.52,+4.08,+2.53,+2.73,+4.10,+2.49

The primitive cell to which the supercells and wavevectors below refer, and its spins, polymorph F2
a =   6.9156   0.0076  -0.0480  (Å; length 6.916)
b =  -1.8133   8.6982  -0.1573  (Å; length 8.887)
c =  -1.4445  -3.0869  16.3706  (Å; length 16.722)
element  fractional position   moment (μB)
Mn       0.6204 0.9640 0.5023  +4.10
Mn       0.6212 0.8055 0.6807  +4.15
Mn       0.9441 0.2839 0.5041  +4.12
Mn       0.9294 0.6282 0.0540  +4.19
Mn       0.1207 0.8060 0.6788  +4.15
Mn       0.4530 0.2836 0.5044  +4.12

Collinear spin orders in r²SCAN+U, polymorph F2: the lowest 14 of 38, each against parallel spins in its own supercell (rows of the matrix on the primitive cell)
supercell    spins         above parallel (meV a primitive cell)  gap (eV)
101/011/002  uuuudududddd  -219.141                               0.00
100/010/001  uddduu        -207.730                               0.00
101/010/002  uuddddduuudu  -206.657                               0.00
101/010/002  udduuuuddduu  -203.547                               0.00
100/010/001  ududud        -203.276                               0.00
100/010/001  uduuud        -202.412                               0.00
100/010/001  uududu        -197.098                               0.00
100/010/001  uudddu        -195.802                               0.00
100/011/002  uduuuddudddu  -195.639                               0.00
100/010/001  uuuudd        -194.327                               0.00
100/010/001  uuuddd        -193.667                               0.00
101/011/002  uduudududdud  -192.169                               0.00
100/011/002  udduuuduuddd  -192.038                               0.00
100/011/002  uddduuduuudd  -191.814                               0.00

The order that is called the lowest from here on, polymorph F2
uuuudududddd in 101/011/002

Heisenberg fit, E = −Σ J s·s′ over pairs of unit spins within 8.75 Å, polymorph F2: 38 orders, rms energy 152.766 meV, rms miss of an order that is left out 9.744 meV
pair   distance (Å)  pairs a cell  J (meV)         error (meV)
Mn–Mn  3.24–3.27     2             -21.870         1.036
Mn–Mn  3.40–3.46     3             -17.953         0.703
Mn–Mn  3.52–3.52     2             -11.337         1.046
Mn–Mn  4.87–4.92     4             -1.157          0.591
Mn–Mn  5.79–5.88     5             -0.013          0.563
Mn–Mn  5.93–6.00     6             -0.294          0.402
Mn–Mn  6.86–6.92     9             -0.566          0.250
Mn–Mn  6.96–6.96     1             not determined
Mn–Mn  7.50–7.60     5             not determined
Mn–Mn  7.66–7.75     2             not determined
Mn–Mn  7.77–7.77     1             not determined
Mn–Mn  8.20–8.21     2             not determined
Mn–Mn  8.39–8.47     5             not determined
Mn–Mn  8.51–8.59     2             not determined
Mn–Mn  8.62–8.63     3             not determined

Our DFT code, HSE06, polymorph F2, the lowest order, run in supercell 101/011/002
Crystal: 108 atoms, lattice volume = 1961.484 Å³
Magnetization: -0.0000 μB (522.0000 up, 522.0000 down)
Absolute magnetization: 59.5244 μB (∫|ρ↑−ρ↓|, with the PAW one-centre terms)
E sigma→0 (E₀):  -350140.040528 eV

Our DFT code, HSE06, polymorph F2, a rival (uddduu in 100/010/001), run in supercell 101/011/002
Crystal: 108 atoms, lattice volume = 1961.484 Å³
Magnetization: -0.0005 μB (521.9997 up, 522.0003 down)
Absolute magnetization: 59.4434 μB (∫|ρ↑−ρ↓|, with the PAW one-centre terms)
E sigma→0 (E₀):  -350140.073091 eV

Classical Monte Carlo on the fitted couplings, without anisotropy, polymorph F2. Those that aren't determined keep the damped fit's own values. The order parameter m is the root of the spins' share in their strongest wavevector, and the other columns are the largest cell's. χ is from the net moment's mean square with nothing subtracted, so in a cell with a net moment it grows with the cell
T (K)  m, 288 spins  m, 1152 spins  m, 4320 spins  C (k_B a spin)  χ (μB/T a spin)  net moment / saturation  wavevector
4.68   0.571         0.443          0.364          0.75            0.0607           0.004                    0.083 0.8 0.333
5.79   0.533         0.397          0.366          0.97            0.0578           0.004                    0.083 0.8 0.333
7.68   0.542         0.461          0.322          0.89            0.0618           0.005                    0.083 0.8 0.833
10     0.408         0.346          0.295          0.98            0.0483           0.005                    0.083 0.8 0.667
12.6   0.383         0.244          0.248          0.88            0.0464           0.005                    0.083 0.8 0.333
16.7   0.377         0.230          0.154          0.98            0.0455           0.006                    0.083 0.8 0
20.7   0.352         0.219          0.133          0.94            0.0365           0.006                    0.083 0.8 0.333
27.4   0.343         0.203          0.118          0.72            0.0302           0.007                    0 0.1 0.333

Peaks in that Monte Carlo, polymorph F2
spins  peak of m's variance (K)  maximum of smoothed C (K)  its height (k_B a spin)
288    11.73                     6.21                       1.24
1152   7.59                      2 (the coldest run)        1.04
4320   11.72                     2 (the coldest run)        1.08
peak of m's variance for 8 sets of couplings drawn from the fit's errors, each cooled through half as many temperatures, 288 spins (K): 17.7, 7.74, 20.35, 14.92, 5.3, 13.06, 6.6, 11.89
their standard deviation (K): 5.4
m at the lowest temperature (2 K), from the smallest cell to the largest: 0.578, 0.464, 0.433
the largest cell's strongest wavevector at the 16 temperatures below the peak: 0.083 0.8 0.833 at 5; 0.083 0.8 0.333 at 4; 0.083 0.8 0.167 at 2; 0.083 0.8 0.5 at 2; others at 3
its highest m there: 0.433, too low to establish an order with one wavevector

The lowest order after its own relaxation in r²SCAN+U+D4, polymorph F2. A supercell has its own k-mesh, so this energy doesn't compare with the primitive cell's
state         atoms  volume (Å³ an atom)  space group  E (eV)         gap (eV)  moments (μB)
lowest order  108    18.093               P1           -350747.29298  0.0       Mn |m| 4.04 to 4.17



Our DFT code, the lowest of the runs with spin–orbit coupling, polymorph F2. Fully relativistic potentials give this energy a zero of its own
Magnetization: |M| = 0.4918 μB,  M = (-0.0334, +0.1209, -0.4755) μB
E sigma→0 (E₀):  -350231.463894 eV
--- Hubbard shell moments (per corrected site; Tr N in electrons; μ in μ_B) ---
  shell 0 (Mn): Tr N=5.2061  μ_S=(+0.2293, -1.1728, +4.5229)  μ_L=(+0.0000, +0.0000, +0.0004)  μ=(+0.2293, -1.1728, +4.5233)
  shell 1 (Mn): Tr N=5.1917  μ_S=(+0.2302, -1.1786, +4.5443)  μ_L=(+0.0000, -0.0001, +0.0009)  μ=(+0.2302, -1.1787, +4.5452)
  shell 2 (Mn): Tr N=5.2027  μ_S=(+0.2295, -1.1739, +4.5275)  μ_L=(-0.0001, -0.0002, +0.0003)  μ=(+0.2293, -1.1742, +4.5277)
  shell 3 (Mn): Tr N=5.1527  μ_S=(+0.2338, -1.1957, +4.6107)  μ_L=(+0.0000, -0.0001, +0.0009)  μ=(+0.2338, -1.1958, +4.6116)
  shell 4 (Mn): Tr N=5.1873  μ_S=(-0.2309, +1.1820, -4.5583)  μ_L=(-0.0000, +0.0003, -0.0009)  μ=(-0.2309, +1.1823, -4.5592)
  (the other shells' lines are left out)

### Limits

An order is the lowest only among the collinear ones that were tried, and on the one state of the open shells that they started from. Any temperature is for classical spins with fitted couplings. For an open f shell that isn't half filled, those leave out the shell's large anisotropy, and the temperature is no prediction.

## Charges and bonding of MnSn4HN3 in polymorph F2

Values are weighted means over 2 orderings of this polymorph, ordering F2-1 (P1) (88%) and ordering F2-8 (P1) (12%), which together stand for 100% of its weight at 300 K. Each one's share includes the orderings that it stands for, which have no DFT of their own.

Bader's analysis divides space at the surfaces across which the electron density has no gradient, so that each nucleus has a basin. The basins were found in the density of all electrons, rebuilt from the projector-augmented waves, with the weights of Yu and Trinkle in critic2. The smooth valence density was then added up in them, since a grid can't resolve the cusps at the nuclei.

### Ordering F2-1 (P1)

The cell has 54 atoms, and these vectors in Å, which fix the axes x, y and z and all fractional coordinates: a₁ = (6.7947, 0.0000, 0.0000); a₂ = (-1.7751, 8.6686, 0.0000); a₃ = (-1.4205, -2.9063, 16.3415). The density is that of r²SCAN+rVV10 in VASP at 600 eV, on a 5×4×2 mesh of k-points, and is tabulated on a grid of 120×150×288 points. A Hubbard U − J of 2.4 eV on the d shell of Mn is added, as calculated in VASP for this composition, chosen within the range tried to match HSE06's moment, and the structure is kept as it was relaxed, without a U and with the relaxation's own spins. That relaxation ended with no gap. The spins are parallel, as in the relaxation, which need not be the lowest order.

```
       N       E                     dE             d eps       ncg     rms          rms(c)
DAV:   1     0.165714091389E+05    0.16571E+05   -0.84270E+04 34324   0.115E+04
DAV:   2     0.792417667059E+04   -0.86472E+04   -0.72788E+04 36092   0.227E+03
DAV:   3     0.246049432231E+04   -0.54637E+04   -0.50631E+04 41648   0.958E+02
DAV:   4     0.780970466341E+02   -0.23824E+04   -0.22715E+04 53384   0.966E+02
DAV:   5    -0.686728502561E+03   -0.76483E+03   -0.67841E+03 55512   0.631E+02
DAV:   6    -0.936379635551E+03   -0.24965E+03   -0.22705E+03 56952   0.355E+02    0.715E+01
DAV:   7    -0.830618289724E+03    0.10576E+03   -0.61801E+02 51984   0.275E+02    0.370E+01
DAV:   8    -0.856146383614E+03   -0.25528E+02   -0.30862E+02 57024   0.127E+02    0.325E+01
DAV:   9    -0.853400333516E+03    0.27461E+01   -0.10164E+02 55536   0.983E+01    0.134E+01
DAV:  10    -0.858680329438E+03   -0.52800E+01   -0.47934E+01 57024   0.514E+01    0.163E+01
DAV:  11    -0.859682425054E+03   -0.10021E+01   -0.86475E+00 56336   0.279E+01    0.187E+01
DAV:  12    -0.859635540005E+03    0.46885E-01   -0.29276E+00 56904   0.184E+01    0.103E+01
DAV:  13    -0.859052841597E+03    0.58270E+00   -0.16726E+00 56568   0.107E+01    0.717E+00
DAV:  14    -0.859027865770E+03    0.24976E-01   -0.56110E-01 57000   0.540E+00    0.584E+00
DAV:  15    -0.858911680148E+03    0.11619E+00   -0.28108E-01 56856   0.428E+00    0.429E+00
DAV:  16    -0.858877156687E+03    0.34523E-01   -0.16767E-01 56464   0.383E+00    0.293E+00
DAV:  17    -0.858850148264E+03    0.27008E-01   -0.87119E-02 54096   0.329E+00    0.165E+00
DAV:  18    -0.858838400104E+03    0.11748E-01   -0.90326E-02 56840   0.274E+00    0.476E-01
DAV:  19    -0.858841146626E+03   -0.27465E-02   -0.23533E-02 55152   0.197E+00    0.374E-01
DAV:  20    -0.858841767174E+03   -0.62055E-03   -0.44786E-03 55880   0.507E-01    0.356E-01
DAV:  21    -0.858841489544E+03    0.27763E-03   -0.17568E-03 47296   0.436E-01    0.185E-01
DAV:  22    -0.858841389125E+03    0.10042E-03   -0.17614E-03 44240   0.329E-01    0.587E-02
DAV:  23    -0.858841532294E+03   -0.14317E-03   -0.67392E-04 45560   0.214E-01    0.349E-02
DAV:  24    -0.858841601395E+03   -0.69101E-04   -0.14233E-04 30464   0.109E-01    0.181E-02
DAV:  25    -0.858841636987E+03   -0.35592E-04   -0.49929E-05 25872   0.710E-02    0.785E-03
DAV:  26    -0.858841658508E+03   -0.21521E-04   -0.21789E-05 23488   0.610E-02    0.474E-03
DAV:  27    -0.858841674545E+03   -0.16037E-04   -0.13141E-05 22888   0.458E-02
   1 F= -.85884167E+03 E0= -.85882291E+03  d E =-.375381E-01  mag=    29.3880
```

This is critic2's table, with the atoms in order of atomic number. Volumes are in bohr³, each of 0.14818 Å³. The last column has the valence electrons in each basin, and the columns cp, ncp and mult, which label the sites, aren't used. Nor are Pop and Lap, the sums of the whole density and its Laplacian, which the cusps spoil.

```
* Integrated atomic properties
# Integrable properties 1 to 4
# Id   cp   ncp   Name  Z   mult     Volume            Pop             Lap          electrons
  1    1    1      H    1   --   3.04682133E+01  6.28260507E-01 -1.28787095E+00  6.26846494E-01
  2    2    2      H    1   --   2.26700950E+01  6.38164827E-01  8.01860920E-02  6.36703233E-01
  3    3    3      H    1   --   2.42722361E+01  6.39923845E-01 -1.45423001E-03  6.38503707E-01
  4    4    4      H    1   --   3.45590459E+01  6.16388577E-01  7.96770499E-02  6.14942062E-01
  5    5    5      H    1   --   2.44833293E+01  6.31523713E-01 -1.47205542E-01  6.30057096E-01
  6    6    6      H    1   --   2.34491900E+01  6.30095311E-01  1.67460393E-01  6.28639467E-01
  7    7    7      N    7   --   1.12384562E+02  8.49810136E+00 -4.13595051E+00  6.51106328E+00
  8    8    8      N    7   --   1.00083934E+02  8.56352333E+00  7.70180884E-01  6.56352440E+00
  9    9    9      N    7   --   1.00488461E+02  8.62732955E+00 -1.11787079E-01  6.63034745E+00
  10   10   10     N    7   --   1.00078119E+02  8.57310582E+00  8.82321046E-03  6.56538394E+00
  11   11   11     N    7   --   1.02204426E+02  8.45088985E+00  7.52545483E-02  6.46230203E+00
  12   12   12     N    7   --   9.95955646E+01  8.60843278E+00 -1.40780142E-01  6.59949265E+00
  13   13   13     N    7   --   9.87281630E+01  8.60732269E+00  3.82237931E-01  6.60257645E+00
  14   14   14     N    7   --   1.07517668E+02  8.54430510E+00 -4.09666117E-01  6.51484024E+00
  15   15   15     N    7   --   9.88174523E+01  8.63558787E+00 -2.09429315E-01  6.62910876E+00
  16   16   16     N    7   --   1.16556050E+02  8.58584915E+00 -4.47749947E-01  6.57561280E+00
  17   17   17     N    7   --   9.89543369E+01  8.59903089E+00  2.98867387E-02  6.60800312E+00
  18   18   18     N    7   --   9.85289183E+01  8.61683275E+00  1.42327911E-01  6.59532898E+00
  19   19   19     N    7   --   9.78810243E+01  8.54706357E+00 -2.33057583E-01  6.55481340E+00
  20   20   20     N    7   --   1.04425200E+02  8.51514403E+00 -6.32997694E-01  6.51582097E+00
  21   21   21     N    7   --   1.01022705E+02  8.62532540E+00 -4.85485341E+00  6.63137171E+00
  22   22   22     N    7   --   1.00423529E+02  8.62115397E+00  1.53157506E-02  6.61527473E+00
  23   23   23     N    7   --   1.09048404E+02  8.54181909E+00 -4.28480253E+00  6.52648129E+00
  24   24   24     N    7   --   9.63751642E+01  8.60895229E+00 -2.68570655E-01  6.60270343E+00
  25   25   25     Mn   25  --   7.71046439E+01  2.36317267E+01 -7.51048755E-01  1.36454528E+01
  26   26   26     Mn   25  --   9.68024394E+01  2.31499142E+01  1.52401160E-01  1.37217382E+01
  27   27   27     Mn   25  --   7.68423183E+01  2.44887665E+01 -1.11141157E-01  1.36485229E+01
  28   28   28     Mn   25  --   9.98601225E+01  2.32478137E+01  5.76643023E-01  1.37028586E+01
  29   29   29     Mn   25  --   8.60603101E+01  2.44690718E+01 -1.83492411E+00  1.37914087E+01
  30   30   30     Mn   25  --   7.64478048E+01  2.34764694E+01 -6.75442855E-02  1.36443416E+01
  31   31   31     Sn   50  --   2.05524779E+02  4.86378903E+01  1.36322052E+00  1.41472399E+01
  32   32   32     Sn   50  --   2.09638451E+02  4.79094908E+01 -9.69314446E-01  1.35960654E+01
  33   33   33     Sn   50  --   1.28270555E+02  4.72915095E+01 -2.59102867E-01  1.27363262E+01
  34   34   34     Sn   50  --   2.04857456E+02  4.97154197E+01  2.86712515E+00  1.40129581E+01
  35   35   35     Sn   50  --   1.61930966E+02  4.72452751E+01  2.50375505E-01  1.28848179E+01
  36   36   36     Sn   50  --   2.07590418E+02  4.80498140E+01  6.13798437E+00  1.36514597E+01
  37   37   37     Sn   50  --   1.31519356E+02  4.71824019E+01 -1.63663234E-01  1.28124506E+01
  38   38   38     Sn   50  --   9.51706675E+01  4.72339956E+01 -2.21759526E-01  1.20712345E+01
  39   39   39     Sn   50  --   2.07400644E+02  4.85322928E+01 -1.12076448E+00  1.41180782E+01
  40   40   40     Sn   50  --   1.88171218E+02  4.81415209E+01  4.55791676E+00  1.36404976E+01
  41   41   41     Sn   50  --   1.30784221E+02  4.70743450E+01 -1.78053229E-02  1.27867910E+01
  42   42   42     Sn   50  --   9.60122924E+01  4.67691304E+01  7.41144745E-01  1.20705787E+01
  43   43   43     Sn   50  --   2.01893007E+02  5.01817952E+01  2.64520889E+00  1.41728279E+01
  44   44   44     Sn   50  --   1.34287760E+02  4.77628335E+01  2.52911231E-01  1.26343999E+01
  45   45   45     Sn   50  --   2.03866089E+02  4.79898981E+01 -2.34351519E+00  1.36727232E+01
  46   46   46     Sn   50  --   9.60794485E+01  4.84022036E+01  4.85586062E-01  1.20714412E+01
  47   47   47     Sn   50  --   2.06347492E+02  4.91956236E+01 -9.53277494E-01  1.40446750E+01
  48   48   48     Sn   50  --   1.62786540E+02  5.76002251E+01  7.11440793E+00  1.28946386E+01
  49   49   49     Sn   50  --   1.99651767E+02  7.24512834E+01  5.54988634E-01  1.35812504E+01
  50   50   50     Sn   50  --   1.30030585E+02  4.71482586E+01 -1.01860949E-02  1.28010525E+01
  51   51   51     Sn   50  --   2.12517647E+02  4.84746013E+01  4.98756901E-02  1.40159907E+01
  52   52   52     Sn   50  --   1.57057825E+02  8.87828108E+01  3.70924729E+00  1.28310332E+01
  53   53   53     Sn   50  --   1.75812617E+02  5.04414630E+01 -7.44381940E+00  1.36926170E+01
  54   54   54     Sn   50  --   1.32149582E+02  4.71956732E+01  2.23654607E-01  1.28247889E+01
------------------------------------------------------------------------------------------------
  Sum                            6.49548481E+03  1.53002764E+03  4.62701544E-11  5.22000001E+02
```

critic2 took 17.4 s, reading the grids included, with 16 threads (AMD EPYC).

The basins hold 522.000 of the cell's 522 valence electrons, and fill 962.53 of its 962.53 Å³. An atom's charge is the valence count that the calculation gives it, less the electrons N in its basin. Its radius is that of a sphere of the basin's volume.

The moments are sums of VASP's spin density in soft-edged spheres round the atoms, as large as can be without overlapping (radii Mn 0.92 Å). They miss the spin between the spheres, so they can lie below VASP's projected moments.

| Site | Atoms | Fractional position | Valence | N | Charge (e) | Volume (Å³) | Radius (Å) | Moment in a sphere (μB) |
| --- | --- | --- | --- | --- | --- | --- | --- | --- |
| Mn1 | 1 | 0.645 0.980 0.504 | 15 | 13.646 | +1.354 | 11.43 | 1.40 | +3.95 |
| Mn2 | 1 | 0.737 0.938 0.046 | 15 | 13.722 | +1.278 | 14.34 | 1.51 | +4.00 |
| Mn3 | 1 | 0.974 0.315 0.507 | 15 | 13.649 | +1.351 | 11.39 | 1.40 | +3.95 |
| Mn4 | 1 | 0.899 0.598 0.057 | 15 | 13.703 | +1.297 | 14.80 | 1.52 | +4.00 |
| Mn5 | 1 | 0.131 0.812 0.673 | 15 | 13.791 | +1.209 | 12.75 | 1.45 | +3.94 |
| Mn6 | 1 | 0.811 0.651 0.510 | 15 | 13.644 | +1.356 | 11.33 | 1.39 | +3.95 |
| Sn1 | 1 | 0.723 0.900 0.870 | 14 | 14.147 | -0.147 | 30.46 | 1.94 | 0.00 |
| Sn2 | 1 | 0.797 0.805 0.328 | 14 | 13.596 | +0.404 | 31.07 | 1.95 | 0.00 |
| Sn3 | 1 | 0.645 0.819 0.694 | 14 | 12.736 | +1.264 | 19.01 | 1.66 | +0.01 |
| Sn4 | 1 | 0.497 0.181 0.865 | 14 | 14.013 | -0.013 | 30.36 | 1.94 | 0.00 |
| Sn5 | 1 | 0.086 0.285 0.134 | 14 | 12.885 | +1.115 | 24.00 | 1.79 | 0.00 |
| Sn6 | 1 | 0.145 0.170 0.323 | 14 | 13.652 | +0.348 | 30.76 | 1.94 | 0.00 |
| Sn7 | 1 | 0.471 0.143 0.691 | 14 | 12.812 | +1.188 | 19.49 | 1.67 | 0.00 |
| Sn8 | 1 | 0.303 0.647 0.510 | 14 | 12.071 | +1.929 | 14.10 | 1.50 | +0.01 |
| Sn9 | 1 | 0.826 0.509 0.873 | 14 | 14.118 | -0.118 | 30.73 | 1.94 | 0.00 |
| Sn10 | 1 | 0.977 0.483 0.334 | 14 | 13.640 | +0.360 | 27.88 | 1.88 | 0.00 |
| Sn11 | 1 | 0.813 0.491 0.696 | 14 | 12.787 | +1.213 | 19.38 | 1.67 | +0.01 |
| Sn12 | 1 | 0.136 0.979 0.501 | 14 | 12.071 | +1.929 | 14.23 | 1.50 | +0.01 |
| Sn13 | 1 | 0.152 0.832 0.847 | 14 | 14.173 | -0.173 | 29.92 | 1.93 | 0.00 |
| Sn14 | 1 | 0.226 0.921 0.020 | 14 | 12.634 | +1.366 | 19.90 | 1.68 | +0.01 |
| Sn15 | 1 | 0.321 0.790 0.325 | 14 | 13.673 | +0.327 | 30.21 | 1.93 | 0.00 |
| Sn16 | 1 | 0.482 0.312 0.508 | 14 | 12.071 | +1.929 | 14.24 | 1.50 | +0.01 |
| Sn17 | 1 | 0.050 0.228 0.863 | 14 | 14.045 | -0.045 | 30.58 | 1.94 | 0.00 |
| Sn18 | 1 | 0.592 0.292 0.135 | 14 | 12.895 | +1.105 | 24.12 | 1.79 | 0.00 |
| Sn19 | 1 | 0.650 0.161 0.330 | 14 | 13.581 | +0.419 | 29.59 | 1.92 | 0.00 |
| Sn20 | 1 | 0.973 0.151 0.689 | 14 | 12.801 | +1.199 | 19.27 | 1.66 | 0.00 |
| Sn21 | 1 | 0.383 0.564 0.872 | 14 | 14.016 | -0.016 | 31.49 | 1.96 | 0.00 |
| Sn22 | 1 | 0.425 0.639 0.142 | 14 | 12.831 | +1.169 | 23.27 | 1.77 | 0.00 |
| Sn23 | 1 | 0.486 0.480 0.333 | 14 | 13.693 | +0.307 | 26.05 | 1.84 | 0.00 |
| Sn24 | 1 | 0.304 0.486 0.696 | 14 | 12.825 | +1.175 | 19.58 | 1.67 | 0.00 |
| H1 | 1 | 0.475 0.932 0.144 | 1 | 0.627 | +0.373 | 4.51 | 1.03 | 0.00 |
| H2 | 1 | 0.296 0.213 0.008 | 1 | 0.637 | +0.363 | 3.36 | 0.93 | 0.00 |
| H3 | 1 | 0.174 0.456 0.018 | 1 | 0.638 | +0.362 | 3.60 | 0.95 | 0.00 |
| H4 | 1 | 0.022 0.878 0.142 | 1 | 0.615 | +0.385 | 5.12 | 1.07 | +0.01 |
| H5 | 1 | 0.795 0.218 0.008 | 1 | 0.630 | +0.370 | 3.63 | 0.95 | 0.00 |
| H6 | 1 | 0.533 0.459 0.018 | 1 | 0.629 | +0.371 | 3.47 | 0.94 | 0.00 |
| N1 | 1 | 0.463 0.856 0.089 | 5 | 6.511 | -1.511 | 16.65 | 1.58 | +0.01 |
| N2 | 1 | 0.678 0.020 0.633 | 5 | 6.564 | -1.564 | 14.83 | 1.52 | 0.00 |
| N3 | 1 | 0.849 0.855 0.460 | 5 | 6.630 | -1.630 | 14.89 | 1.53 | +0.01 |
| N4 | 1 | 0.013 0.360 0.635 | 5 | 6.565 | -1.565 | 14.83 | 1.52 | 0.00 |
| N5 | 1 | 0.296 0.170 0.062 | 5 | 6.462 | -1.462 | 15.15 | 1.53 | +0.01 |
| N6 | 1 | 0.189 0.192 0.462 | 5 | 6.599 | -1.599 | 14.76 | 1.52 | +0.01 |
| N7 | 1 | 0.349 0.690 0.639 | 5 | 6.603 | -1.603 | 14.63 | 1.52 | 0.00 |
| N8 | 1 | 0.143 0.494 0.076 | 5 | 6.515 | -1.515 | 15.93 | 1.56 | 0.00 |
| N9 | 1 | 0.016 0.526 0.467 | 5 | 6.629 | -1.629 | 14.64 | 1.52 | +0.02 |
| N10 | 1 | 0.977 0.842 0.080 | 5 | 6.576 | -1.576 | 17.27 | 1.60 | +0.01 |
| N11 | 1 | 0.176 0.024 0.630 | 5 | 6.608 | -1.608 | 14.66 | 1.52 | 0.00 |
| N12 | 1 | 0.351 0.854 0.465 | 5 | 6.595 | -1.595 | 14.60 | 1.52 | +0.01 |
| N13 | 1 | 0.513 0.354 0.637 | 5 | 6.555 | -1.555 | 14.50 | 1.51 | +0.01 |
| N14 | 1 | 0.795 0.182 0.063 | 5 | 6.516 | -1.516 | 15.47 | 1.55 | 0.00 |
| N15 | 1 | 0.686 0.192 0.463 | 5 | 6.631 | -1.631 | 14.97 | 1.53 | +0.01 |
| N16 | 1 | 0.841 0.689 0.638 | 5 | 6.615 | -1.615 | 14.88 | 1.53 | 0.00 |
| N17 | 1 | 0.609 0.499 0.075 | 5 | 6.527 | -1.527 | 16.16 | 1.57 | 0.00 |
| N18 | 1 | 0.517 0.527 0.470 | 5 | 6.603 | -1.603 | 14.28 | 1.51 | +0.01 |

For an error bar the charges were found again in r²SCAN+U with lighter settings: 500 eV, a 2×1×1 mesh, a grid of 96×128×240 points and no rVV10.

```
* Integrated atomic properties
# Integrable properties 1 to 4
# Id   cp   ncp   Name  Z   mult     Volume            Pop             Lap          electrons
  1    1    1      H    1   --   3.07593822E+01  6.23303389E-01 -9.87432477E-02  6.21407319E-01
  2    2    2      H    1   --   2.24001258E+01  6.23068473E-01  4.08894594E-02  6.21300668E-01
  3    3    3      H    1   --   2.36489776E+01  6.18443204E-01  2.74867969E-01  6.16510349E-01
  4    4    4      H    1   --   3.45947229E+01  6.06027124E-01 -6.56653289E-02  6.03907456E-01
  5    5    5      H    1   --   2.40570930E+01  6.14790481E-01  1.05822907E-01  6.12895123E-01
  6    6    6      H    1   --   2.26287216E+01  6.04322788E-01  1.05574687E-01  6.02369404E-01
  7    7    7      N    7   --   1.12448557E+02  8.48257162E+00  3.57619128E-01  6.52144842E+00
  8    8    8      N    7   --   1.00100040E+02  8.56923784E+00 -7.89897275E-02  6.56833652E+00
  9    9    9      N    7   --   1.00344864E+02  8.58221015E+00  4.12585501E-02  6.62072500E+00
  10   10   10     N    7   --   1.00083867E+02  8.56206673E+00  9.22051887E-01  6.56700843E+00
  11   11   11     N    7   --   1.02560091E+02  8.46342007E+00 -7.09524504E-02  6.47781518E+00
  12   12   12     N    7   --   9.96254080E+01  8.60801985E+00  9.38036914E-01  6.60123229E+00
  13   13   13     N    7   --   9.85069301E+01  8.57723418E+00  8.30783766E-01  6.60111613E+00
  14   14   14     N    7   --   1.07909163E+02  8.51180382E+00  3.26530471E-01  6.53104236E+00
  15   15   15     N    7   --   9.85603731E+01  8.59799082E+00  1.35622052E+00  6.62200671E+00
  16   16   16     N    7   --   1.17121084E+02  8.59174690E+00 -1.66902190E-01  6.59090790E+00
  17   17   17     N    7   --   9.87329987E+01  8.65385290E+00 -9.72843302E-02  6.60537970E+00
  18   18   18     N    7   --   9.84411355E+01  8.56549134E+00 -2.16570386E-01  6.59658861E+00
  19   19   19     N    7   --   9.77486181E+01  8.57236810E+00 -6.03066966E-01  6.55542935E+00
  20   20   20     N    7   --   1.04680858E+02  8.53717329E+00 -5.68280577E-01  6.53117216E+00
  21   21   21     N    7   --   1.00800053E+02  8.61953352E+00  8.05589144E-01  6.62459559E+00
  22   22   22     N    7   --   1.00343522E+02  8.62496504E+00 -1.85147099E-01  6.61724078E+00
  23   23   23     N    7   --   1.09612303E+02  8.53912412E+00  3.03301167E-01  6.54665992E+00
  24   24   24     N    7   --   9.59707283E+01  8.58255047E+00  2.37084190E+00  6.59902234E+00
  25   25   25     Mn   25  --   7.70970850E+01  2.33462484E+01 -1.76310461E-01  1.36401868E+01
  26   26   26     Mn   25  --   9.66431822E+01  2.46834290E+01 -2.49842441E-01  1.37202517E+01
  27   27   27     Mn   25  --   7.67903835E+01  2.23732109E+01  2.00082636E-01  1.36407958E+01
  28   28   28     Mn   25  --   9.97572963E+01  2.24560380E+01 -1.05891634E-02  1.36974759E+01
  29   29   29     Mn   25  --   8.59675453E+01  2.27251701E+01 -2.21646278E-02  1.37908381E+01
  30   30   30     Mn   25  --   7.63412165E+01  2.25662685E+01 -4.07211791E-01  1.36414529E+01
  31   31   31     Sn   50  --   2.06128065E+02  4.82713869E+01 -3.23074001E-01  1.41657176E+01
  32   32   32     Sn   50  --   2.06484258E+02  4.76963573E+01  4.50076165E+00  1.35192269E+01
  33   33   33     Sn   50  --   1.28319083E+02  4.73301215E+01  7.16057669E-02  1.27320527E+01
  34   34   34     Sn   50  --   2.05256769E+02  4.82733358E+01  2.21156844E+00  1.40271623E+01
  35   35   35     Sn   50  --   1.61685338E+02  4.70557935E+01 -3.49892505E-01  1.28870138E+01
  36   36   36     Sn   50  --   2.05300898E+02  4.81308280E+01 -2.57413209E+00  1.35992720E+01
  37   37   37     Sn   50  --   1.31797080E+02  4.74583363E+01 -1.55353398E-01  1.28191345E+01
  38   38   38     Sn   50  --   9.55291249E+01  4.65414044E+01 -6.09235230E-01  1.20785367E+01
  39   39   39     Sn   50  --   2.07837583E+02  4.85105032E+01  1.35245050E+00  1.41311177E+01
  40   40   40     Sn   50  --   1.90467937E+02  5.09970607E+01 -3.23572377E+00  1.36865592E+01
  41   41   41     Sn   50  --   1.30969325E+02  5.64312673E+01 -9.83219924E-01  1.27886659E+01
  42   42   42     Sn   50  --   9.65058896E+01  4.81677893E+01 -2.21532672E-01  1.20773276E+01
  43   43   43     Sn   50  --   2.01591098E+02  4.80501617E+01 -9.95198545E-01  1.41707124E+01
  44   44   44     Sn   50  --   1.34250042E+02  4.76904022E+01 -3.87774014E-01  1.26301837E+01
  45   45   45     Sn   50  --   2.03170237E+02  5.38718789E+01 -3.13636065E+00  1.36405132E+01
  46   46   46     Sn   50  --   9.63359663E+01  4.78907654E+01 -4.67246282E-01  1.20731919E+01
  47   47   47     Sn   50  --   2.06588262E+02  4.93372845E+01  3.35663144E-01  1.40591626E+01
  48   48   48     Sn   50  --   1.62868622E+02  4.69961392E+01 -2.94072381E-01  1.29017831E+01
  49   49   49     Sn   50  --   1.98384906E+02  4.76737563E+01  1.47687780E-02  1.35340596E+01
  50   50   50     Sn   50  --   1.30155781E+02  4.69592500E+01 -7.93812975E-01  1.28030527E+01
  51   51   51     Sn   50  --   2.12158361E+02  4.83902492E+01 -8.85622541E-01  1.40145607E+01
  52   52   52     Sn   50  --   1.57574110E+02  4.97099557E+01 -1.55953865E-01  1.28429608E+01
  53   53   53     Sn   50  --   1.79376947E+02  4.80742038E+01  2.16981063E+00  1.38012416E+01
  54   54   54     Sn   50  --   1.32472808E+02  4.99771106E+01 -1.05017438E+00  1.28296735E+01
------------------------------------------------------------------------------------------------
  Sum                            6.49548481E+03  1.46556702E+03 -1.72315495E-11  5.22000002E+02
```

critic2 took 17.0 s, reading the grids included, with 16 threads (AMD EPYC).

The error bar is the size of the change in each element's mean. It covers the settings, but neither the functional nor the choice of how to divide space.

| Element | First run (e) | Lighter settings (e) | ± |
| --- | --- | --- | --- |
| Mn | +1.308 | +1.311 | 0.004 |
| Sn | +0.760 | +0.758 | 0.002 |
| H | +0.371 | +0.387 | 0.016 |
| N | -1.572 | -1.577 | 0.004 |

Hirshfeld's rule divides space otherwise. It shares the density at each point among the atoms in proportion to their free, neutral densities, and usually gives smaller charges. Here it was applied to the smooth valence density of the first run.

```
* Integrated atomic properties
# Integrable properties 1 to 4
# Id   cp   ncp   Name  Z   mult     Volume            Pop             Lap          electrons
  1    1    1      H    1   --   4.14020065E+01  9.47831665E-01  9.27203191E-01  9.41875975E-01
  2    2    2      H    1   --   3.25918874E+01  9.65345169E-01  9.46958468E-01  9.58897274E-01
  3    3    3      H    1   --   3.44222264E+01  9.63631584E-01  9.37364391E-01  9.57852868E-01
  4    4    4      H    1   --   4.79025917E+01  9.42520535E-01  9.21165889E-01  9.37307850E-01
  5    5    5      H    1   --   3.51482603E+01  9.62091462E-01  9.48127235E-01  9.56270480E-01
  6    6    6      H    1   --   3.42101660E+01  9.63440644E-01  9.37453408E-01  9.57626562E-01
  7    7    7      N    7   --   6.38072938E+01  7.32013015E+00 -2.29201589E+00  5.33398841E+00
  8    8    8      N    7   --   5.75428395E+01  7.34668705E+00 -1.84059937E+00  5.34187299E+00
  9    9    9      N    7   --   5.62923318E+01  7.36777679E+00 -1.77281411E+00  5.36954743E+00
  10   10   10     N    7   --   5.76027124E+01  7.35720215E+00 -1.83987969E+00  5.34475690E+00
  11   11   11     N    7   --   6.17380531E+01  7.31327574E+00 -2.34972200E+00  5.32216204E+00
  12   12   12     N    7   --   5.67499405E+01  7.37063983E+00 -1.82664334E+00  5.35606998E+00
  13   13   13     N    7   --   5.62930876E+01  7.36186081E+00 -1.85113021E+00  5.35193869E+00
  14   14   14     N    7   --   6.21950246E+01  7.37217146E+00 -2.31340174E+00  5.34407534E+00
  15   15   15     N    7   --   5.58499989E+01  7.37867876E+00 -1.77006045E+00  5.37124454E+00
  16   16   16     N    7   --   6.38532592E+01  7.36016122E+00 -2.27447139E+00  5.35471889E+00
  17   17   17     N    7   --   5.63384306E+01  7.34986847E+00 -1.85674798E+00  5.35369823E+00
  18   18   18     N    7   --   5.64832446E+01  7.38204084E+00 -1.82440469E+00  5.35516573E+00
  19   19   19     N    7   --   5.72085953E+01  7.34013504E+00 -1.89956775E+00  5.33946332E+00
  20   20   20     N    7   --   6.15454564E+01  7.33926872E+00 -2.31977515E+00  5.34102760E+00
  21   21   21     N    7   --   5.64345318E+01  7.36619682E+00 -1.76098346E+00  5.37116603E+00
  22   22   22     N    7   --   5.65118883E+01  7.36888804E+00 -1.77944406E+00  5.36216186E+00
  23   23   23     N    7   --   6.22050760E+01  7.35664694E+00 -2.30669514E+00  5.34286279E+00
  24   24   24     N    7   --   5.53437595E+01  7.36346462E+00 -1.82432797E+00  5.35146850E+00
  25   25   25     Mn   25  --   1.23041534E+02  2.47849271E+01  1.62310679E+00  1.47827311E+01
  26   26   26     Mn   25  --   1.53492114E+02  2.41653910E+01  1.35325591E+00  1.47238060E+01
  27   27   27     Mn   25  --   1.21965155E+02  2.56409388E+01  1.60838248E+00  1.47844654E+01
  28   28   28     Mn   25  --   1.58775747E+02  2.42572557E+01  1.36916096E+00  1.47001231E+01
  29   29   29     Mn   25  --   1.27351434E+02  2.54920602E+01  1.24054773E+00  1.47962756E+01
  30   30   30     Mn   25  --   1.20587689E+02  2.46216324E+01  1.60910691E+00  1.47737187E+01
  31   31   31     Sn   50  --   1.95871168E+02  4.85242059E+01 -1.76305293E-02  1.40369884E+01
  32   32   32     Sn   50  --   2.14016023E+02  4.82112735E+01  4.95956663E-01  1.39016576E+01
  33   33   33     Sn   50  --   1.59902028E+02  4.82303480E+01  1.40545584E+00  1.36849828E+01
  34   34   34     Sn   50  --   2.00791967E+02  4.97174119E+01  1.70578220E-02  1.40156938E+01
  35   35   35     Sn   50  --   1.93052388E+02  4.80558181E+01  1.36488757E+00  1.37035081E+01
  36   36   36     Sn   50  --   2.12853035E+02  4.83094932E+01  4.73136120E-01  1.39134775E+01
  37   37   37     Sn   50  --   1.59898742E+02  4.80603014E+01  1.38018973E+00  1.36987374E+01
  38   38   38     Sn   50  --   1.43627537E+02  4.86833311E+01  1.99373814E+00  1.35375110E+01
  39   39   39     Sn   50  --   1.98053705E+02  4.84445017E+01 -1.34335330E-02  1.40329202E+01
  40   40   40     Sn   50  --   1.94046543E+02  4.84049516E+01  4.80843230E-01  1.39076226E+01
  41   41   41     Sn   50  --   1.60635353E+02  4.79717088E+01  1.37874369E+00  1.36929687E+01
  42   42   42     Sn   50  --   1.46805286E+02  4.82225594E+01  1.99569372E+00  1.35407118E+01
  43   43   43     Sn   50  --   1.92850366E+02  5.00521341E+01 -2.86225722E-02  1.40466951E+01
  44   44   44     Sn   50  --   1.78393298E+02  4.87271902E+01  1.47352252E+00  1.36104151E+01
  45   45   45     Sn   50  --   2.08316438E+02  4.82348695E+01  4.65625466E-01  1.39200278E+01
  46   46   46     Sn   50  --   1.45615361E+02  4.98524905E+01  2.00668644E+00  1.35375148E+01
  47   47   47     Sn   50  --   2.00726292E+02  4.91783078E+01 -1.08283061E-03  1.40280562E+01
  48   48   48     Sn   50  --   1.92800552E+02  5.84037584E+01  1.34840330E+00  1.37062123E+01
  49   49   49     Sn   50  --   2.06483936E+02  7.27605320E+01  4.81525999E-01  1.38942105E+01
  50   50   50     Sn   50  --   1.58969924E+02  4.80360570E+01  1.37576669E+00  1.36977845E+01
  51   51   51     Sn   50  --   2.06775902E+02  4.84745103E+01  1.34898826E-02  1.40165312E+01
  52   52   52     Sn   50  --   1.95843190E+02  8.96245461E+01  1.35981602E+00  1.36815878E+01
  53   53   53     Sn   50  --   1.83564445E+02  5.06628492E+01  4.62964599E-01  1.39165462E+01
  54   54   54     Sn   50  --   1.60704995E+02  4.80623347E+01  1.36811707E+00  1.36992996E+01
------------------------------------------------------------------------------------------------
  Sum                            6.49548481E+03  1.53002764E+03  3.74067000E-10  5.22000001E+02
```

critic2 took 27.0 s, reading the grids included, with 16 threads (AMD EPYC).

| Element | Valence | Mean N | Hirshfeld charge (e) | Bader charge (e) |
| --- | --- | --- | --- | --- |
| Mn | 15 | 14.760 | +0.240 | +1.308 |
| Sn | 14 | 13.809 | +0.191 | +0.760 |
| H | 1 | 0.952 | +0.048 | +0.371 |
| N | 5 | 5.350 | -0.350 | -1.572 |

The nominal charges are oxidation states that were assumed with the composition, and not calculated, so they need not be this structure's. Against them the mean Bader charges are Mn +1.31 for +2 (65%), Sn +0.76 for +2 (38%), H +0.37 for -1 (the opposite sign) and N -1.57 for -3 (52%).

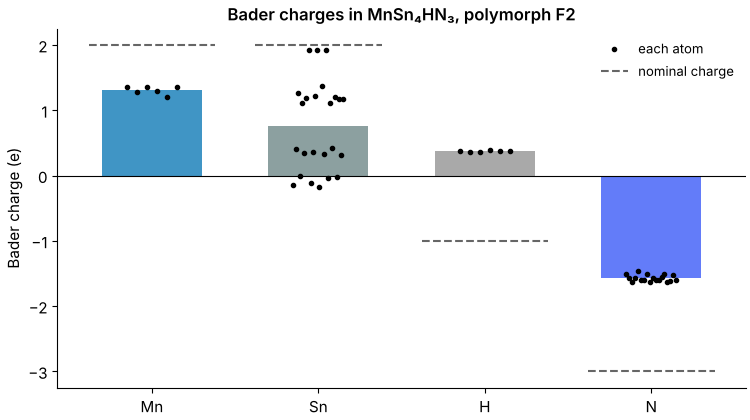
Ordering F2-1 (P1). The Bader charge of each atom (dots) and each element's mean (bars), with the assumed nominal charges (dashed).

Neighbours are pairs with no third atom in the sphere that they span, and within 1.2 times either atom's nearest distance, with each distance scaled by the two covalent radii. A contact with under a fifth of the density of the densest one between the same elements is left out, as is one whose line dips twice. Along each pair's straight line the density of all electrons was interpolated, and its least value found. That lies close to the bond critical point of an unbent bond. It is low where closed shells touch, and higher where electrons are shared. Its place divides the distance into two radii.

| Pair | Distance (Å) | In the cell | Least density (e/Å³) | First radius (Å) | Second radius (Å) |
| --- | --- | --- | --- | --- | --- |
| H4–N10 | 1.028 | 1 | 2.189 | 0.26 | 0.77 |
| H5–N14 | 1.028 | 1 | 2.203 | 0.26 | 0.77 |
| H2–N5 | 1.029 | 1 | 2.209 | 0.26 | 0.77 |
| H6–N17 | 1.029 | 1 | 2.194 | 0.26 | 0.77 |
| H3–N8 | 1.030 | 1 | 2.190 | 0.26 | 0.77 |
| H1–N1 | 1.031 | 1 | 2.195 | 0.27 | 0.76 |
| Sn12–N3 | 2.033 | 1 | 0.795 | 1.04 | 1.00 |
| Sn16–N15 | 2.033 | 1 | 0.794 | 1.04 | 1.00 |
| Sn8–N9 | 2.035 | 1 | 0.790 | 1.04 | 1.00 |
| Sn16–N18 | 2.061 | 1 | 0.752 | 1.05 | 1.01 |
| Sn12–N6 | 2.062 | 1 | 0.750 | 1.05 | 1.01 |
| Sn8–N18 | 2.063 | 1 | 0.747 | 1.05 | 1.01 |
| Sn8–N12 | 2.069 | 1 | 0.740 | 1.06 | 1.01 |
| Sn16–N6 | 2.074 | 1 | 0.734 | 1.06 | 1.02 |
| Sn12–N12 | 2.076 | 1 | 0.730 | 1.06 | 1.02 |
| Sn14–N10 | 2.098 | 1 | 0.709 | 1.07 | 1.03 |
| Sn8–N7 | 2.105 | 1 | 0.683 | 1.07 | 1.03 |
| Sn11–N16 | 2.109 | 1 | 0.684 | 1.08 | 1.03 |
| Sn3–N16 | 2.110 | 1 | 0.683 | 1.08 | 1.03 |
| Sn12–N11 | 2.111 | 1 | 0.673 | 1.08 | 1.03 |
| Sn16–N13 | 2.118 | 1 | 0.667 | 1.08 | 1.04 |
| Sn14–N1 | 2.128 | 1 | 0.664 | 1.09 | 1.04 |
| Sn14–N5 | 2.146 | 1 | 0.639 | 1.07 | 1.07 |
| Sn7–N11 | 2.147 | 1 | 0.631 | 1.09 | 1.05 |
| Sn24–N7 | 2.147 | 1 | 0.631 | 1.09 | 1.05 |
| Sn7–N2 | 2.151 | 1 | 0.635 | 1.10 | 1.05 |
| Sn20–N11 | 2.151 | 1 | 0.627 | 1.10 | 1.05 |
| Sn20–N2 | 2.151 | 1 | 0.633 | 1.10 | 1.05 |
| Sn24–N4 | 2.152 | 1 | 0.635 | 1.10 | 1.05 |
| Sn3–N7 | 2.153 | 1 | 0.623 | 1.10 | 1.05 |
| Sn20–N4 | 2.153 | 1 | 0.632 | 1.10 | 1.05 |
| Sn3–N2 | 2.159 | 1 | 0.624 | 1.10 | 1.06 |
| Sn11–N4 | 2.167 | 1 | 0.615 | 1.11 | 1.06 |
| Sn2–N3 | 2.169 | 1 | 0.595 | 1.11 | 1.06 |
| Sn7–N13 | 2.169 | 1 | 0.609 | 1.08 | 1.08 |
| Sn5–N14 | 2.170 | 1 | 0.612 | 1.08 | 1.08 |
| Sn22–N8 | 2.176 | 1 | 0.606 | 1.09 | 1.09 |
| Sn10–N9 | 2.179 | 1 | 0.585 | 1.11 | 1.07 |
| Sn18–N14 | 2.181 | 1 | 0.598 | 1.09 | 1.09 |
| Sn19–N15 | 2.183 | 1 | 0.581 | 1.11 | 1.07 |
| Sn22–N17 | 2.186 | 1 | 0.593 | 1.09 | 1.09 |
| Sn5–N8 | 2.204 | 1 | 0.572 | 1.10 | 1.10 |
| Sn18–N17 | 2.206 | 1 | 0.570 | 1.10 | 1.10 |
| Sn11–N13 | 2.211 | 1 | 0.557 | 1.11 | 1.11 |
| Sn22–N1 | 2.212 | 1 | 0.554 | 1.11 | 1.11 |
| Sn24–N13 | 2.215 | 1 | 0.555 | 1.11 | 1.11 |
| Sn5–N5 | 2.238 | 1 | 0.530 | 1.12 | 1.12 |
| Sn18–N5 | 2.240 | 1 | 0.527 | 1.12 | 1.12 |
| Sn23–N18 | 2.241 | 1 | 0.516 | 1.12 | 1.12 |
| Sn15–N12 | 2.282 | 1 | 0.474 | 1.14 | 1.14 |
| Sn6–N6 | 2.283 | 1 | 0.473 | 1.14 | 1.14 |
| Mn5–N16 | 2.034 | 1 | 0.611 | 1.00 | 1.04 |
| Mn3–N9 | 2.051 | 1 | 0.580 | 1.00 | 1.05 |
| Mn1–N3 | 2.053 | 1 | 0.576 | 1.01 | 1.05 |
| Mn3–N15 | 2.053 | 1 | 0.575 | 1.01 | 1.05 |
| Mn6–N9 | 2.057 | 1 | 0.570 | 1.01 | 1.05 |
| Mn4–N17 | 2.060 | 1 | 0.579 | 1.01 | 1.05 |
| Mn1–N15 | 2.063 | 1 | 0.562 | 1.01 | 1.05 |
| Mn2–N10 | 2.065 | 1 | 0.572 | 1.01 | 1.05 |
| Mn6–N18 | 2.074 | 1 | 0.548 | 1.02 | 1.06 |
| Mn6–N3 | 2.075 | 1 | 0.549 | 1.02 | 1.06 |
| Mn4–N8 | 2.076 | 1 | 0.559 | 1.02 | 1.06 |
| Mn5–N7 | 2.080 | 1 | 0.551 | 1.02 | 1.06 |
| Mn1–N12 | 2.081 | 1 | 0.541 | 1.02 | 1.06 |
| Mn2–N14 | 2.082 | 1 | 0.551 | 1.02 | 1.06 |
| Mn4–N10 | 2.084 | 1 | 0.548 | 1.02 | 1.06 |
| Mn5–N11 | 2.085 | 1 | 0.546 | 1.02 | 1.06 |
| Mn2–N1 | 2.086 | 1 | 0.547 | 1.02 | 1.06 |
| Mn6–N16 | 2.097 | 1 | 0.516 | 1.03 | 1.07 |
| Mn3–N6 | 2.104 | 1 | 0.514 | 1.03 | 1.07 |
| Mn3–N4 | 2.104 | 1 | 0.509 | 1.03 | 1.07 |
| Mn1–N2 | 2.110 | 1 | 0.503 | 1.03 | 1.08 |
| Mn5–Sn13 | 2.866 | 1 | 0.235 | 1.29 | 1.58 |
| Mn2–Sn1 | 2.890 | 1 | 0.226 | 1.30 | 1.59 |
| Mn4–Sn9 | 3.006 | 1 | 0.187 | 1.35 | 1.65 |
| Sn13–Sn14 | 2.834 | 1 | 0.359 | 1.36 | 1.47 |
| Sn4–Sn7 | 2.852 | 1 | 0.341 | 1.37 | 1.48 |
| Sn17–Sn20 | 2.864 | 1 | 0.339 | 1.37 | 1.49 |
| Sn21–Sn24 | 2.884 | 1 | 0.322 | 1.38 | 1.50 |
| Sn1–Sn3 | 2.885 | 1 | 0.332 | 1.38 | 1.50 |
| Sn11–Sn9 | 2.930 | 1 | 0.308 | 1.52 | 1.41 |
| Sn1–Sn13 | 3.135 | 1 | 0.217 | 1.57 | 1.57 |
| Sn21–Sn9 | 3.140 | 1 | 0.213 | 1.57 | 1.57 |
| Sn17–Sn4 | 3.149 | 1 | 0.213 | 1.57 | 1.57 |
| Sn13–Sn21 | 3.157 | 1 | 0.210 | 1.58 | 1.58 |
| Sn17–Sn9 | 3.157 | 1 | 0.210 | 1.58 | 1.58 |
| Sn1–Sn4 | 3.175 | 1 | 0.205 | 1.59 | 1.59 |
| Sn15–Sn23 | 3.175 | 1 | 0.206 | 1.56 | 1.62 |
| Sn10–Sn6 | 3.189 | 1 | 0.200 | 1.59 | 1.59 |
| Sn23–Sn6 | 3.191 | 1 | 0.204 | 1.60 | 1.60 |
| Sn15–Sn2 | 3.205 | 1 | 0.197 | 1.60 | 1.60 |
| Sn2–Sn23 | 3.221 | 1 | 0.188 | 1.58 | 1.64 |
| Sn10–Sn19 | 3.232 | 1 | 0.183 | 1.62 | 1.62 |
| Sn10–Sn15 | 3.234 | 1 | 0.189 | 1.62 | 1.62 |
| Sn19–Sn23 | 3.237 | 1 | 0.186 | 1.59 | 1.65 |
| Sn4–Sn9 | 3.262 | 1 | 0.178 | 1.66 | 1.60 |
| Sn1–Sn17 | 3.297 | 1 | 0.170 | 1.62 | 1.68 |
| Sn10–Sn2 | 3.325 | 1 | 0.158 | 1.66 | 1.66 |
| Sn15–Sn22 | 3.328 | 1 | 0.161 | 1.60 | 1.73 |
| Sn10–Sn23 | 3.329 | 1 | 0.165 | 1.66 | 1.66 |
| Sn17–Sn21 | 3.332 | 1 | 0.161 | 1.67 | 1.67 |
| Sn19–Sn6 | 3.355 | 1 | 0.158 | 1.68 | 1.68 |
| Sn13–Sn9 | 3.365 | 1 | 0.151 | 1.68 | 1.68 |
| Sn1–Sn21 | 3.393 | 1 | 0.144 | 1.70 | 1.70 |
| Sn19–Sn6 | 3.446 | 1 | 0.138 | 1.72 | 1.72 |
| Sn5–Sn6 | 3.465 | 1 | 0.130 | 1.80 | 1.66 |
| Sn10–Sn23 | 3.466 | 1 | 0.135 | 1.73 | 1.73 |
| Sn15–Sn19 | 3.571 | 1 | 0.113 | 1.79 | 1.79 |
| Sn15–Sn2 | 3.595 | 1 | 0.111 | 1.80 | 1.80 |
| Sn2–Sn6 | 3.619 | 1 | 0.107 | 1.81 | 1.81 |

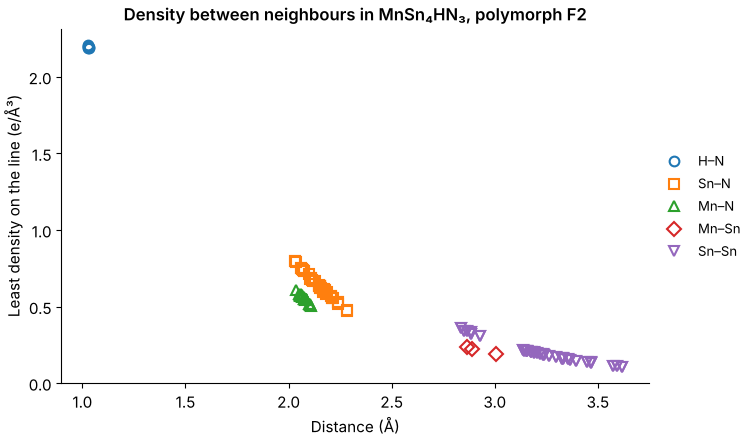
Ordering F2-1 (P1). The least electron density on the straight line between each pair of neighbours, against their distance.

This is the density in e/Å³ along the densest contact of each pair of elements, against the share of the way from the first atom to the second.

| Share | H–N, 1.03 Å | Sn–N, 2.03 Å | Mn–N, 2.03 Å | Mn–Sn, 2.87 Å | Sn–Sn, 2.83 Å |
| --- | --- | --- | --- | --- | --- |
| 0.15 | 2.34 | 33.3 | 21.5 | 11.7 | 19.7 |
| 0.20 | 2.24 | 21.8 | 13.7 | 4.48 | 7.77 |
| 0.25 | 2.21 | 11.9 | 7.09 | 1.64 | 2.73 |
| 0.30 | 2.24 | 5.63 | 3.42 | 0.672 | 1.1 |
| 0.35 | 2.31 | 2.67 | 1.69 | 0.353 | 0.593 |
| 0.40 | 2.42 | 1.42 | 0.943 | 0.254 | 0.424 |
| 0.45 | 2.58 | 0.941 | 0.663 | 0.235 | 0.367 |
| 0.50 | 2.77 | 0.8 | 0.613 | 0.252 | 0.361 |
| 0.55 | 3 | 0.83 | 0.697 | 0.301 | 0.39 |
| 0.60 | 3.26 | 0.978 | 0.897 | 0.399 | 0.466 |
| 0.65 | 3.57 | 1.25 | 1.23 | 0.596 | 0.644 |
| 0.70 | 4.07 | 1.65 | 1.71 | 1.09 | 1.14 |
| 0.75 | 5.42 | 2.19 | 2.36 | 2.6 | 2.73 |
| 0.80 | 10.3 | 2.85 | 3.17 | 7.37 | 7.74 |
| 0.85 | 28.4 | 3.81 | 4.28 | 19.1 | 19.7 |

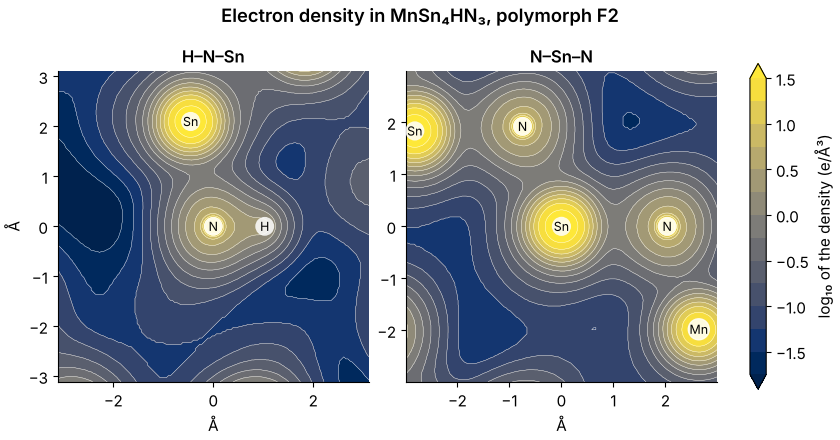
Ordering F2-1 (P1). The density of all electrons in planes through H–N–Sn and N–Sn–N, with contours a quarter of a decade apart. Atoms within 0.35 Å of a plane are labelled.

The electron localisation function, ELF, is near 1 where electrons pair, 0.5 in a uniform gas, and near 0 between closed shells. It was found from the smooth valence orbitals, as the mean of the two spins', on a grid of 42×54×100 points, so it is only qualitative near a nucleus, and means nothing inside the cores. These are its values along the same lines.

| Share | H–N | Sn–N | Mn–N | Mn–Sn | Sn–Sn |
| --- | --- | --- | --- | --- | --- |
| 0.25 | 0.98 | 0.04 | 0.69 | 0.44 | 0.20 |
| 0.30 | 0.97 | 0.10 | 0.57 | 0.21 | 0.31 |
| 0.35 | 0.95 | 0.20 | 0.34 | 0.13 | 0.34 |
| 0.40 | 0.94 | 0.28 | 0.17 | 0.22 | 0.39 |
| 0.45 | 0.91 | 0.34 | 0.15 | 0.43 | 0.55 |
| 0.50 | 0.88 | 0.41 | 0.29 | 0.55 | 0.69 |
| 0.55 | 0.82 | 0.54 | 0.53 | 0.56 | 0.65 |
| 0.60 | 0.74 | 0.69 | 0.74 | 0.49 | 0.52 |
| 0.65 | 0.62 | 0.79 | 0.84 | 0.45 | 0.44 |
| 0.70 | 0.48 | 0.80 | 0.87 | 0.40 | 0.37 |
| 0.75 | 0.34 | 0.75 | 0.84 | 0.27 | 0.23 |

| Pair | Mean ELF where the density is least |
| --- | --- |
| H–N | 0.98 |
| Sn–N | 0.38 |
| Mn–N | 0.25 |
| Mn–Sn | 0.44 |
| Sn–Sn | 0.47 |

Its maxima above 0.6 that lie over 0.45 Å from every nucleus mark bonding pairs, lone pairs, or the closed outer shell of an anion or a cation. One this close to a heavy atom can lie inside its core. In a void with almost no density the function is unreliable. Those over 0.5 Å beyond the nearest atom's covalent radius aren't listed. This is the highest beside each site.

| Nearest site | ELF | Fractional position | Distance (Å) | Next nearest | Its distance (Å) |
| --- | --- | --- | --- | --- | --- |
| N1 | 0.89 | 0.548 0.870 0.070 | 0.68 | Mn2 | 1.42 |
| N14 | 0.89 | 0.762 0.111 0.060 | 0.61 | H5 | 1.38 |
| N8 | 0.89 | 0.071 0.537 0.080 | 0.68 | Mn4 | 1.43 |
| N10 | 0.89 | 0.905 0.870 0.070 | 0.62 | H4 | 1.36 |
| N17 | 0.89 | 0.690 0.537 0.070 | 0.61 | H6 | 1.32 |
| N5 | 0.88 | 0.214 0.185 0.080 | 0.68 | H2 | 1.40 |
| N4 | 0.88 | 0.000 0.352 0.600 | 0.58 | Mn3 | 1.53 |
| N12 | 0.88 | 0.429 0.907 0.480 | 0.64 | Mn1 | 1.48 |
| N7 | 0.88 | 0.286 0.722 0.650 | 0.59 | Mn5 | 1.49 |
| N18 | 0.88 | 0.595 0.574 0.490 | 0.64 | Mn6 | 1.47 |
| N6 | 0.88 | 0.143 0.241 0.480 | 0.63 | Mn3 | 1.50 |
| N11 | 0.88 | 0.167 0.963 0.640 | 0.58 | Mn5 | 1.50 |
| N2 | 0.87 | 0.667 0.981 0.600 | 0.59 | Mn1 | 1.59 |
| N16 | 0.87 | 0.810 0.667 0.600 | 0.64 | Mn6 | 1.48 |
| N9 | 0.87 | 0.000 0.463 0.480 | 0.62 | Mn3 | 1.43 |
| N3 | 0.87 | 0.786 0.889 0.470 | 0.59 | Mn1 | 1.46 |
| N15 | 0.87 | 0.762 0.241 0.470 | 0.60 | Mn3 | 1.49 |
| N13 | 0.86 | 0.595 0.407 0.650 | 0.65 | Sn11 | 1.58 |
| Mn4 | 0.72 | 0.857 0.630 0.050 | 0.46 | N10 | 1.86 |
| Mn2 | 0.72 | 0.714 0.889 0.050 | 0.45 | N1 | 1.86 |
| Mn3 | 0.72 | 0.952 0.315 0.480 | 0.45 | N9 | 1.88 |
| Mn1 | 0.72 | 0.714 0.000 0.510 | 0.46 | N3 | 1.86 |
| Mn5 | 0.72 | 0.119 0.759 0.670 | 0.45 | N16 | 1.87 |
| Mn6 | 0.71 | 0.833 0.611 0.520 | 0.46 | N9 | 1.80 |
| Sn14 | 0.69 | 0.214 0.852 0.940 | 1.36 | Sn13 | 1.54 |
| Sn3 | 0.68 | 0.643 0.852 0.780 | 1.42 | Sn1 | 1.51 |
| Sn18 | 0.68 | 0.643 0.315 0.220 | 1.40 | Sn19 | 2.44 |
| Sn2 | 0.67 | 0.833 0.796 0.240 | 1.50 | H4 | 2.28 |
| Sn20 | 0.67 | 0.048 0.185 0.770 | 1.37 | Sn17 | 1.54 |
| Sn5 | 0.67 | 0.143 0.315 0.220 | 1.41 | Sn6 | 2.30 |
| Sn11 | 0.67 | 0.810 0.481 0.780 | 1.42 | Sn9 | 1.53 |
| Sn24 | 0.66 | 0.357 0.500 0.780 | 1.39 | Sn21 | 1.54 |
| Sn7 | 0.65 | 0.429 0.167 0.770 | 1.37 | Sn4 | 1.59 |
| Sn1 | 0.64 | 0.643 0.852 0.940 | 1.42 | Mn2 | 1.81 |
| Sn22 | 0.63 | 0.524 0.685 0.220 | 1.37 | Sn2 | 2.42 |
| Sn9 | 0.63 | 0.929 0.593 0.950 | 1.42 | Mn4 | 1.80 |
| Sn19 | 0.62 | 0.619 0.056 0.250 | 1.47 | H1 | 1.99 |
| Sn6 | 0.62 | 0.143 0.056 0.250 | 1.46 | H4 | 2.18 |
| Sn21 | 0.61 | 0.357 0.593 0.960 | 1.47 | H3 | 1.98 |
| Sn15 | 0.61 | 0.214 0.852 0.260 | 1.49 | H4 | 2.34 |
| Sn13 | 0.61 | 0.238 0.889 0.780 | 1.42 | Mn5 | 1.83 |
| Sn17 | 0.60 | 0.048 0.222 0.950 | 1.45 | H2 | 1.89 |

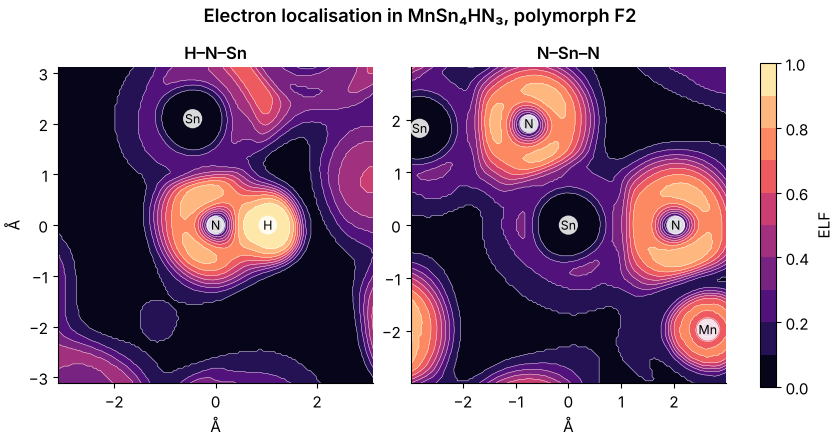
Ordering F2-1 (P1). The electron localisation function of the valence electrons in planes through H–N–Sn and N–Sn–N. Atoms within 0.35 Å of a plane are labelled, and values inside their cores mean nothing. Any specks or ragged edges where the density is low are numerical noise.

VASP averages an electron's electrostatic energy in the smooth density over a small sphere round each nucleus. Between atoms of one element, a lower energy tends to bind the core electrons more tightly. It isn't a core level, which also feels exchange and correlation, and the true shape of the atom's own shells inside its sphere. So calculated core levels can split by more or less. These are VASP's values in eV, with the atoms in order of atomic number.

```
 average (electrostatic) potential at core
       1 -34.2142       2 -34.2351       3 -33.8966       4 -33.8420       5 -33.8206
       6 -33.9161       7-121.5137       8-121.5960       9-120.8235      10-121.5407
      11-121.6510      12-121.3329      13-121.6546      14-121.1793      15-120.7379
      16-121.0971      17-121.6541      18-121.2962      19-121.9681      20-121.1854
      21-120.8141      22-121.1638      23-121.2033      24-121.3765      25 -93.2251
      26 -93.8644      27 -93.2111      28 -93.8692      29 -94.1249      30 -93.2372
      31 -80.6523      32 -80.7083      33 -81.4002      34 -80.6361      35 -80.8179
      36 -80.7794      37 -81.5160      38 -81.3901      39 -80.6547      40 -80.7262
      41 -81.4265      42 -81.3761      43 -80.6903      44 -81.3352      45 -80.7614
      46 -81.4505      47 -80.5822      48 -80.8134      49 -80.7465      50 -81.4336
      51 -80.6411      52 -80.8211      53 -80.8121      54 -81.5103
```

| Site | Energy at the core (eV) | Below the element's mean (eV) | Madelung potential of the Bader charges (V) | Of the nominal charges (V) |
| --- | --- | --- | --- | --- |
| Mn1 | -93.225 | -0.36 | -22.26 | -44.99 |
| Mn2 | -93.864 | +0.28 | -11.79 | -32.14 |
| Mn3 | -93.211 | -0.38 | -22.27 | -44.54 |
| Mn4 | -93.869 | +0.28 | -12.23 | -34.71 |
| Mn5 | -94.125 | +0.54 | -15.69 | -21.50 |
| Mn6 | -93.237 | -0.35 | -22.25 | -43.94 |
| Sn1 | -80.652 | -0.33 | +4.53 | +12.93 |
| Sn2 | -80.708 | -0.28 | -4.26 | -16.56 |
| Sn3 | -81.400 | +0.41 | -14.95 | -16.37 |
| Sn4 | -80.636 | -0.35 | +2.99 | +7.52 |
| Sn5 | -80.818 | -0.17 | -9.08 | -34.04 |
| Sn6 | -80.779 | -0.21 | -2.91 | -15.35 |
| Sn7 | -81.516 | +0.53 | -14.14 | -17.74 |
| Sn8 | -81.390 | +0.40 | -25.88 | -44.51 |
| Sn9 | -80.655 | -0.33 | +4.10 | +10.61 |
| Sn10 | -80.726 | -0.26 | -3.62 | -13.47 |
| Sn11 | -81.427 | +0.44 | -14.48 | -16.21 |
| Sn12 | -81.376 | +0.39 | -25.71 | -45.14 |
| Sn13 | -80.690 | -0.30 | +4.75 | +14.85 |
| Sn14 | -81.335 | +0.35 | -11.85 | -28.29 |
| Sn15 | -80.761 | -0.23 | -2.94 | -15.87 |
| Sn16 | -81.451 | +0.46 | -26.03 | -45.31 |
| Sn17 | -80.582 | -0.40 | +3.17 | +7.35 |
| Sn18 | -80.813 | -0.17 | -8.96 | -34.25 |
| Sn19 | -80.746 | -0.24 | -4.08 | -16.10 |
| Sn20 | -81.434 | +0.45 | -14.48 | -17.90 |
| Sn21 | -80.641 | -0.35 | +3.08 | +9.65 |
| Sn22 | -80.821 | -0.17 | -9.70 | -34.16 |
| Sn23 | -80.812 | -0.17 | -2.67 | -12.62 |
| Sn24 | -81.510 | +0.52 | -13.88 | -16.19 |
| H1 | -34.214 | +0.23 | -9.35 | -23.63 |
| H2 | -34.235 | +0.25 | -10.60 | -20.96 |
| H3 | -33.897 | -0.09 | -10.86 | -21.43 |
| H4 | -33.842 | -0.15 | -10.21 | -23.84 |
| H5 | -33.821 | -0.17 | -11.09 | -17.60 |
| H6 | -33.916 | -0.07 | -11.04 | -21.06 |
| N1 | -121.514 | +0.19 | +19.39 | +8.22 |
| N2 | -121.596 | +0.27 | +12.23 | +21.75 |
| N3 | -120.823 | -0.50 | +12.52 | +15.90 |
| N4 | -121.541 | +0.22 | +12.07 | +21.94 |
| N5 | -121.651 | +0.33 | +17.78 | +5.21 |
| N6 | -121.333 | +0.01 | +13.01 | +14.38 |
| N7 | -121.655 | +0.33 | +13.90 | +23.49 |
| N8 | -121.179 | -0.14 | +18.59 | +6.59 |
| N9 | -120.738 | -0.58 | +12.46 | +16.33 |
| N10 | -121.097 | -0.22 | +20.69 | +10.60 |
| N11 | -121.654 | +0.33 | +13.78 | +21.80 |
| N12 | -121.296 | -0.03 | +12.96 | +14.40 |
| N13 | -121.968 | +0.65 | +12.67 | +21.19 |
| N14 | -121.185 | -0.14 | +18.65 | +8.38 |
| N15 | -120.814 | -0.51 | +12.44 | +15.42 |
| N16 | -121.164 | -0.16 | +13.31 | +24.34 |
| N17 | -121.203 | -0.12 | +18.78 | +7.15 |
| N18 | -121.376 | +0.05 | +12.74 | +15.16 |

The Madelung potentials are Ewald sums over point charges at the other nuclei. A higher one binds electrons more tightly, but it leaves out the atom's own charge and the shapes of its neighbours, so it need not follow small shifts. Their energy, E = ½ Σ qV, is -8.12 eV per atom with the Bader charges and -17.47 with the nominal ones.

### Ordering F2-8 (P1)

The cell has 54 atoms, and these vectors in Å, which fix the axes x, y and z and all fractional coordinates: a₁ = (6.7963, 0.0018, -0.0028); a₂ = (-1.7961, 8.6605, 0.0118); a₃ = (-1.8740, -2.8438, 16.3604). The density is that of r²SCAN+rVV10 in VASP at 600 eV, on a 5×4×2 mesh of k-points, and is tabulated on a grid of 120×150×288 points. A Hubbard U − J of 2.4 eV on the d shell of Mn is added, as calculated in VASP for this composition, chosen within the range tried to match HSE06's moment, and the structure is kept as it was relaxed, without a U and with the relaxation's own spins. That relaxation ended with no gap. The spins are parallel, as in the relaxation, which need not be the lowest order.

```
       N       E                     dE             d eps       ncg     rms          rms(c)
DAV:   1     0.165884207903E+05    0.16588E+05   -0.84242E+04 34192   0.115E+04
DAV:   2     0.794686369364E+04   -0.86416E+04   -0.72803E+04 36160   0.227E+03
DAV:   3     0.246495842465E+04   -0.54819E+04   -0.50822E+04 41544   0.959E+02
DAV:   4     0.779759525161E+02   -0.23870E+04   -0.22769E+04 53456   0.968E+02
DAV:   5    -0.687193020674E+03   -0.76517E+03   -0.67922E+03 55544   0.632E+02
DAV:   6    -0.936366396293E+03   -0.24917E+03   -0.22688E+03 56960   0.356E+02    0.713E+01
DAV:   7    -0.830147222257E+03    0.10622E+03   -0.61094E+02 51776   0.275E+02    0.369E+01
DAV:   8    -0.856212998970E+03   -0.26066E+02   -0.31205E+02 57024   0.127E+02    0.325E+01
DAV:   9    -0.853299874443E+03    0.29131E+01   -0.10185E+02 55664   0.983E+01    0.133E+01
DAV:  10    -0.858595091860E+03   -0.52952E+01   -0.47926E+01 57024   0.515E+01    0.163E+01
DAV:  11    -0.859594952539E+03   -0.99986E+00   -0.86377E+00 56336   0.280E+01    0.188E+01
DAV:  12    -0.859442979637E+03    0.15197E+00   -0.29221E+00 57016   0.187E+01    0.102E+01
DAV:  13    -0.858941135401E+03    0.50184E+00   -0.16465E+00 56608   0.104E+01    0.718E+00
DAV:  14    -0.858880655822E+03    0.60480E-01   -0.55363E-01 57008   0.534E+00    0.557E+00
DAV:  15    -0.858759401909E+03    0.12125E+00   -0.32729E-01 56616   0.464E+00    0.378E+00
DAV:  16    -0.858739124280E+03    0.20278E-01   -0.15878E-01 56968   0.382E+00    0.255E+00
DAV:  17    -0.858713314507E+03    0.25810E-01   -0.11130E-01 52744   0.396E+00    0.110E+00
DAV:  18    -0.858711545610E+03    0.17689E-02   -0.71363E-02 56568   0.247E+00    0.281E-01
DAV:  19    -0.858713538419E+03   -0.19928E-02   -0.15931E-02 54368   0.159E+00    0.299E-01
DAV:  20    -0.858713975583E+03   -0.43716E-03   -0.31568E-03 53488   0.413E-01    0.271E-01
DAV:  21    -0.858713918728E+03    0.56855E-04   -0.14012E-03 48448   0.341E-01    0.874E-02
DAV:  22    -0.858714053239E+03   -0.13451E-03   -0.66467E-04 41496   0.406E-01    0.622E-02
DAV:  23    -0.858714111261E+03   -0.58021E-04   -0.36220E-04 40664   0.184E-01    0.425E-02
DAV:  24    -0.858714143039E+03   -0.31778E-04   -0.88451E-05 26344   0.100E-01    0.312E-02
DAV:  25    -0.858714176959E+03   -0.33920E-04   -0.33691E-05 24136   0.631E-02    0.298E-02
DAV:  26    -0.858714203940E+03   -0.26981E-04   -0.20346E-05 23392   0.644E-02    0.118E-02
DAV:  27    -0.858714220012E+03   -0.16072E-04   -0.21257E-05 22968   0.515E-02
   1 F= -.85871422E+03 E0= -.85869688E+03  d E =-.346874E-01  mag=    29.2985
```

This is critic2's table, with the atoms in order of atomic number. Volumes are in bohr³, each of 0.14818 Å³. The last column has the valence electrons in each basin, and the columns cp, ncp and mult, which label the sites, aren't used. Nor are Pop and Lap, the sums of the whole density and its Laplacian, which the cusps spoil.

```
* Integrated atomic properties
# Integrable properties 1 to 4
# Id   cp   ncp   Name  Z   mult     Volume            Pop             Lap          electrons
  1    1    1      H    1   --   2.95523429E+01  6.22646959E-01 -8.29922639E-02  6.21198820E-01
  2    2    2      H    1   --   2.33011756E+01  6.45773655E-01  6.43716794E-02  6.44319511E-01
  3    3    3      H    1   --   2.42649073E+01  6.42156618E-01 -3.69080907E-01  6.40730882E-01
  4    4    4      H    1   --   3.52692411E+01  6.20204140E-01 -7.28063371E-03  6.18747583E-01
  5    5    5      H    1   --   2.37386637E+01  6.29306059E-01  5.50388318E-02  6.27839530E-01
  6    6    6      H    1   --   2.32301468E+01  6.25856783E-01 -9.12839048E-03  6.24401578E-01
  7    7    7      N    7   --   1.12802283E+02  8.50829471E+00 -5.62856369E-02  6.51597061E+00
  8    8    8      N    7   --   9.87884767E+01  8.60302217E+00  2.35152095E-01  6.60141540E+00
  9    9    9      N    7   --   9.87170683E+01  8.58407828E+00  1.49506231E-01  6.59060581E+00
  10   10   10     N    7   --   9.80624671E+01  8.55464346E+00  3.98223258E-01  6.55174927E+00
  11   11   11     N    7   --   1.03967535E+02  8.53343446E+00 -1.47241979E+00  6.51112096E+00
  12   12   12     N    7   --   1.01318713E+02  8.65477005E+00  5.96434824E-02  6.63036597E+00
  13   13   13     N    7   --   1.00581622E+02  8.62317053E+00  3.38364998E-01  6.62451567E+00
  14   14   14     N    7   --   1.08864314E+02  8.49585213E+00  7.46029109E-02  6.51057134E+00
  15   15   15     N    7   --   9.69725922E+01  8.58538536E+00 -2.09891505E+00  6.59703915E+00
  16   16   16     N    7   --   1.16191124E+02  8.59467559E+00 -1.39049545E+00  6.57104808E+00
  17   17   17     N    7   --   1.00152817E+02  8.57592663E+00  7.31083313E-01  6.56208655E+00
  18   18   18     N    7   --   1.00791109E+02  8.62545617E+00 -2.65314115E-01  6.62965146E+00
  19   19   19     N    7   --   9.98389940E+01  8.56386938E+00 -1.52018646E-02  6.56930354E+00
  20   20   20     N    7   --   1.02782924E+02  8.46928117E+00  3.44273328E-01  6.46639617E+00
  21   21   21     N    7   --   9.92891510E+01  8.60647475E+00  4.64427650E-01  6.59794609E+00
  22   22   22     N    7   --   9.82647158E+01  8.59392908E+00 -1.39084852E-01  6.59733745E+00
  23   23   23     N    7   --   1.07927504E+02  8.51503616E+00  2.48438167E-01  6.52830038E+00
  24   24   24     N    7   --   9.79690814E+01  8.68047564E+00  2.71415274E-01  6.63191359E+00
  25   25   25     Mn   25  --   8.53395065E+01  2.35837168E+01 -4.15857841E-02  1.37907182E+01
  26   26   26     Mn   25  --   7.58886573E+01  2.31520094E+01  2.96950956E-01  1.36439851E+01
  27   27   27     Mn   25  --   9.97884581E+01  2.44639284E+01  5.60109467E-01  1.37083294E+01
  28   28   28     Mn   25  --   7.77197031E+01  2.33988445E+01  9.04347991E-03  1.36436312E+01
  29   29   29     Mn   25  --   9.55974887E+01  2.76666756E+01  1.48826278E+00  1.37257509E+01
  30   30   30     Mn   25  --   7.67558301E+01  2.35196461E+01 -5.58504145E-01  1.36481026E+01
  31   31   31     Sn   50  --   9.55990148E+01  4.64319653E+01  1.27937367E-01  1.20781945E+01
  32   32   32     Sn   50  --   2.01602161E+02  4.93059425E+01  2.47002674E-01  1.41637278E+01
  33   33   33     Sn   50  --   1.34905582E+02  4.70121781E+01 -3.55338347E-01  1.26350490E+01
  34   34   34     Sn   50  --   2.02198779E+02  4.82546024E+01  9.51280301E-01  1.36703334E+01
  35   35   35     Sn   50  --   9.64423544E+01  4.65065747E+01  3.13738186E-01  1.20795189E+01
  36   36   36     Sn   50  --   2.05283928E+02  4.85958242E+01  7.30330095E-01  1.40149620E+01
  37   37   37     Sn   50  --   1.65324238E+02  5.63498498E+01  1.01666409E+00  1.28912132E+01
  38   38   38     Sn   50  --   2.06509219E+02  4.79490357E+01  1.84881724E+00  1.35787234E+01
  39   39   39     Sn   50  --   1.30354606E+02  4.73489928E+01  3.49719278E-01  1.28044782E+01
  40   40   40     Sn   50  --   2.05178454E+02  5.09660100E+01 -2.55872322E+00  1.40951054E+01
  41   41   41     Sn   50  --   1.87657993E+02  5.77401338E+01 -3.03436007E+00  1.36695473E+01
  42   42   42     Sn   50  --   1.33200515E+02  4.73824859E+01  1.43213593E+00  1.28074555E+01
  43   43   43     Sn   50  --   2.06465160E+02  4.94482090E+01  4.17857577E+00  1.41571715E+01
  44   44   44     Sn   50  --   2.11272126E+02  4.80163005E+01 -5.13875631E-01  1.35954706E+01
  45   45   45     Sn   50  --   1.28757094E+02  5.86561590E+01 -1.43260473E+00  1.27465554E+01
  46   46   46     Sn   50  --   2.05816845E+02  4.84523423E+01 -1.47968327E+00  1.40208131E+01
  47   47   47     Sn   50  --   1.60304665E+02  4.82471472E+01 -2.55870420E-01  1.28883372E+01
  48   48   48     Sn   50  --   2.04059299E+02  4.92634212E+01 -1.79003619E+00  1.36472536E+01
  49   49   49     Sn   50  --   1.31301664E+02  4.76204193E+01 -9.37898740E-02  1.28101647E+01
  50   50   50     Sn   50  --   9.53076542E+01  4.64931164E+01  2.56002666E-01  1.20747413E+01
  51   51   51     Sn   50  --   2.12903013E+02  4.85361345E+01 -1.34515790E+00  1.40423928E+01
  52   52   52     Sn   50  --   1.59282890E+02  4.71200111E+01 -2.97456530E-02  1.28389263E+01
  53   53   53     Sn   50  --   1.75221988E+02  4.80061951E+01  2.58034365E+00  1.36611246E+01
  54   54   54     Sn   50  --   1.31220891E+02  4.71668654E+01 -4.25980955E-01  1.28036492E+01
------------------------------------------------------------------------------------------------
  Sum                            6.49989875E+03  1.48480846E+03 -1.62493907E-11  5.22000002E+02
```

critic2 took 26.3 s, reading the grids included, with 16 threads (AMD EPYC).

The basins hold 522.000 of the cell's 522 valence electrons, and fill 963.19 of its 963.19 Å³. An atom's charge is the valence count that the calculation gives it, less the electrons N in its basin. Its radius is that of a sphere of the basin's volume.

The moments are sums of VASP's spin density in soft-edged spheres round the atoms, as large as can be without overlapping (radii Mn 0.92 Å). They miss the spin between the spheres, so they can lie below VASP's projected moments.

| Site | Atoms | Fractional position | Valence | N | Charge (e) | Volume (Å³) | Radius (Å) | Moment in a sphere (μB) |
| --- | --- | --- | --- | --- | --- | --- | --- | --- |
| Mn1 | 1 | 0.616 0.805 0.672 | 15 | 13.791 | +1.209 | 12.65 | 1.45 | +3.93 |
| Mn2 | 1 | 0.286 0.647 0.509 | 15 | 13.644 | +1.356 | 11.25 | 1.39 | +3.94 |
| Mn3 | 1 | 0.942 0.611 0.056 | 15 | 13.708 | +1.292 | 14.79 | 1.52 | +3.99 |
| Mn4 | 1 | 0.119 0.976 0.503 | 15 | 13.644 | +1.356 | 11.52 | 1.40 | +3.95 |
| Mn5 | 1 | 0.267 0.946 0.045 | 15 | 13.726 | +1.274 | 14.17 | 1.50 | +3.98 |
| Mn6 | 1 | 0.448 0.306 0.508 | 15 | 13.648 | +1.352 | 11.37 | 1.40 | +3.95 |
| Sn1 | 1 | 0.612 0.975 0.502 | 14 | 12.078 | +1.922 | 14.17 | 1.50 | +0.01 |
| Sn2 | 1 | 0.718 0.880 0.846 | 14 | 14.164 | -0.164 | 29.87 | 1.92 | 0.00 |
| Sn3 | 1 | 0.758 0.936 0.019 | 14 | 12.635 | +1.365 | 19.99 | 1.68 | +0.01 |
| Sn4 | 1 | 0.748 0.785 0.325 | 14 | 13.670 | +0.330 | 29.96 | 1.93 | 0.00 |
| Sn5 | 1 | 0.958 0.310 0.506 | 14 | 12.079 | +1.921 | 14.29 | 1.51 | +0.01 |
| Sn6 | 1 | 0.502 0.171 0.865 | 14 | 14.015 | -0.015 | 30.42 | 1.94 | 0.00 |
| Sn7 | 1 | 0.133 0.301 0.135 | 14 | 12.891 | +1.109 | 24.50 | 1.80 | 0.00 |
| Sn8 | 1 | 0.111 0.159 0.328 | 14 | 13.579 | +0.421 | 30.60 | 1.94 | 0.00 |
| Sn9 | 1 | 0.459 0.142 0.690 | 14 | 12.805 | +1.195 | 19.32 | 1.66 | 0.00 |
| Sn10 | 1 | 0.827 0.501 0.875 | 14 | 14.095 | -0.095 | 30.40 | 1.94 | 0.00 |
| Sn11 | 1 | 0.940 0.480 0.329 | 14 | 13.669 | +0.331 | 27.81 | 1.88 | 0.00 |
| Sn12 | 1 | 0.795 0.480 0.697 | 14 | 12.807 | +1.193 | 19.74 | 1.68 | 0.00 |
| Sn13 | 1 | 0.164 0.832 0.871 | 14 | 14.157 | -0.157 | 30.59 | 1.94 | 0.00 |
| Sn14 | 1 | 0.281 0.799 0.328 | 14 | 13.595 | +0.405 | 31.31 | 1.96 | 0.00 |
| Sn15 | 1 | 0.135 0.813 0.695 | 14 | 12.747 | +1.253 | 19.08 | 1.66 | +0.01 |
| Sn16 | 1 | 0.052 0.218 0.866 | 14 | 14.021 | -0.021 | 30.50 | 1.94 | 0.00 |
| Sn17 | 1 | 0.631 0.298 0.135 | 14 | 12.888 | +1.112 | 23.75 | 1.78 | 0.00 |
| Sn18 | 1 | 0.615 0.165 0.324 | 14 | 13.647 | +0.353 | 30.24 | 1.93 | 0.00 |
| Sn19 | 1 | 0.961 0.139 0.691 | 14 | 12.810 | +1.190 | 19.46 | 1.67 | 0.00 |
| Sn20 | 1 | 0.781 0.642 0.511 | 14 | 12.075 | +1.925 | 14.12 | 1.50 | +0.01 |
| Sn21 | 1 | 0.379 0.553 0.869 | 14 | 14.042 | -0.042 | 31.55 | 1.96 | 0.00 |
| Sn22 | 1 | 0.480 0.650 0.141 | 14 | 12.839 | +1.161 | 23.60 | 1.78 | 0.00 |
| Sn23 | 1 | 0.438 0.476 0.339 | 14 | 13.661 | +0.339 | 25.97 | 1.84 | +0.01 |
| Sn24 | 1 | 0.303 0.485 0.693 | 14 | 12.804 | +1.196 | 19.44 | 1.67 | +0.01 |
| H1 | 1 | 0.574 0.942 0.143 | 1 | 0.621 | +0.379 | 4.38 | 1.01 | 0.00 |
| H2 | 1 | 0.326 0.224 0.010 | 1 | 0.644 | +0.356 | 3.45 | 0.94 | 0.00 |
| H3 | 1 | 0.214 0.472 0.017 | 1 | 0.641 | +0.359 | 3.60 | 0.95 | 0.00 |
| H4 | 1 | 0.995 0.891 0.141 | 1 | 0.619 | +0.381 | 5.23 | 1.08 | +0.01 |
| H5 | 1 | 0.828 0.231 0.006 | 1 | 0.628 | +0.372 | 3.52 | 0.94 | 0.00 |
| H6 | 1 | 0.572 0.463 0.017 | 1 | 0.624 | +0.376 | 3.44 | 0.94 | 0.00 |
| N1 | 1 | 0.521 0.868 0.088 | 5 | 6.516 | -1.516 | 16.72 | 1.59 | 0.00 |
| N2 | 1 | 0.662 0.020 0.631 | 5 | 6.601 | -1.601 | 14.64 | 1.52 | 0.00 |
| N3 | 1 | 0.822 0.849 0.465 | 5 | 6.591 | -1.591 | 14.63 | 1.52 | +0.01 |
| N4 | 1 | 0.999 0.350 0.636 | 5 | 6.552 | -1.552 | 14.53 | 1.51 | +0.01 |
| N5 | 1 | 0.332 0.188 0.066 | 5 | 6.511 | -1.511 | 15.41 | 1.54 | +0.01 |
| N6 | 1 | 0.156 0.187 0.462 | 5 | 6.630 | -1.630 | 15.01 | 1.53 | +0.01 |
| N7 | 1 | 0.324 0.684 0.636 | 5 | 6.625 | -1.625 | 14.90 | 1.53 | 0.00 |
| N8 | 1 | 0.187 0.511 0.075 | 5 | 6.511 | -1.511 | 16.13 | 1.57 | 0.00 |
| N9 | 1 | 0.989 0.524 0.467 | 5 | 6.597 | -1.597 | 14.37 | 1.51 | +0.01 |
| N10 | 1 | 0.992 0.855 0.080 | 5 | 6.571 | -1.571 | 17.22 | 1.60 | +0.01 |
| N11 | 1 | 0.161 0.013 0.633 | 5 | 6.562 | -1.562 | 14.84 | 1.52 | 0.00 |
| N12 | 1 | 0.322 0.852 0.461 | 5 | 6.630 | -1.630 | 14.94 | 1.53 | +0.01 |
| N13 | 1 | 0.498 0.351 0.636 | 5 | 6.569 | -1.569 | 14.79 | 1.52 | 0.00 |
| N14 | 1 | 0.832 0.186 0.060 | 5 | 6.466 | -1.466 | 15.23 | 1.54 | +0.01 |
| N15 | 1 | 0.662 0.188 0.462 | 5 | 6.598 | -1.598 | 14.71 | 1.52 | +0.01 |
| N16 | 1 | 0.835 0.684 0.640 | 5 | 6.597 | -1.597 | 14.56 | 1.51 | 0.00 |
| N17 | 1 | 0.655 0.505 0.074 | 5 | 6.528 | -1.528 | 15.99 | 1.56 | 0.00 |
| N18 | 1 | 0.490 0.520 0.472 | 5 | 6.632 | -1.632 | 14.52 | 1.51 | +0.02 |

For an error bar the charges were found again in r²SCAN+U with lighter settings: 500 eV, a 2×1×1 mesh, a grid of 96×128×240 points and no rVV10.

```
* Integrated atomic properties
# Integrable properties 1 to 4
# Id   cp   ncp   Name  Z   mult     Volume            Pop             Lap          electrons
  1    1    1      H    1   --   2.94287373E+01  6.10533470E-01 -2.69967351E-02  6.10010020E-01
  2    2    2      H    1   --   2.28348219E+01  6.24865682E-01  2.28060752E-03  6.24350671E-01
  3    3    3      H    1   --   2.35290573E+01  6.16565284E-01 -2.29471450E-01  6.16138563E-01
  4    4    4      H    1   --   3.50847262E+01  6.07804481E-01  7.37421197E-02  6.07625523E-01
  5    5    5      H    1   --   2.32388920E+01  6.07882345E-01 -2.95944884E-01  6.07055769E-01
  6    6    6      H    1   --   2.23025363E+01  5.96184912E-01 -6.27010097E-02  5.95544001E-01
  7    7    7      N    7   --   1.13067020E+02  8.65479341E+00  1.79935228E-01  6.52760063E+00
  8    8    8      N    7   --   9.85506445E+01  8.56909018E+00 -1.28225199E-01  6.59627560E+00
  9    9    9      N    7   --   9.85781011E+01  8.58459564E+00 -3.88663221E-01  6.58803806E+00
  10   10   10     N    7   --   9.79582116E+01  8.55112268E+00  4.78484349E-02  6.54945971E+00
  11   11   11     N    7   --   1.04417645E+02  8.57664704E+00  1.06241165E-02  6.52648860E+00
  12   12   12     N    7   --   1.01323060E+02  8.70754094E+00  2.05404097E-01  6.62728279E+00
  13   13   13     N    7   --   1.00454655E+02  8.62126253E+00 -4.59837945E-01  6.62237356E+00
  14   14   14     N    7   --   1.09358644E+02  8.55004479E+00 -8.30788435E-02  6.52851578E+00
  15   15   15     N    7   --   9.66270718E+01  8.74014353E+00  1.23452979E+00  6.59307436E+00
  16   16   16     N    7   --   1.16766178E+02  8.58207064E+00 -1.87064894E-01  6.58336650E+00
  17   17   17     N    7   --   1.00218236E+02  8.55043795E+00  4.74738312E-01  6.56562998E+00
  18   18   18     N    7   --   1.00809677E+02  8.62526669E+00  4.07580688E-02  6.62328893E+00
  19   19   19     N    7   --   9.98690415E+01  8.60327827E+00  1.95671572E-01  6.57128110E+00
  20   20   20     N    7   --   1.03113573E+02  8.48095250E+00  4.97107513E-01  6.48223531E+00
  21   21   21     N    7   --   9.92756304E+01  8.60204985E+00  1.21676868E+00  6.59681940E+00
  22   22   22     N    7   --   9.81114961E+01  8.57684644E+00 -3.28573051E-01  6.59485423E+00
  23   23   23     N    7   --   1.08642652E+02  8.56993684E+00  1.23462323E+00  6.54696914E+00
  24   24   24     N    7   --   9.75750177E+01  8.61184316E+00 -7.80679321E-01  6.61830149E+00
  25   25   25     Mn   25  --   8.52185348E+01  2.47516095E+01 -9.27623819E-02  1.37916183E+01
  26   26   26     Mn   25  --   7.58132097E+01  2.30907333E+01  5.10868781E-01  1.36434531E+01
  27   27   27     Mn   25  --   9.95539595E+01  2.26609534E+01  3.31738375E-01  1.37024230E+01
  28   28   28     Mn   25  --   7.77797512E+01  2.29714759E+01 -3.42626624E-01  1.36438174E+01
  29   29   29     Mn   25  --   9.51197880E+01  2.29479420E+01  9.76266391E-02  1.37205589E+01
  30   30   30     Mn   25  --   7.66929240E+01  2.87891182E+01  3.27693518E-01  1.36454737E+01
  31   31   31     Sn   50  --   9.60352061E+01  4.61819908E+01 -4.12108785E-01  1.20861474E+01
  32   32   32     Sn   50  --   2.01924720E+02  4.94234767E+01 -1.07341730E+00  1.41798714E+01
  33   33   33     Sn   50  --   1.35017684E+02  4.69757412E+01 -3.79178127E-01  1.26361717E+01
  34   34   34     Sn   50  --   2.01268240E+02  4.82552762E+01  1.19083517E+00  1.36457861E+01
  35   35   35     Sn   50  --   9.66414606E+01  4.63189420E+01 -2.38711174E-01  1.20828604E+01
  36   36   36     Sn   50  --   2.05509300E+02  4.83664383E+01 -1.59577131E+00  1.40248018E+01
  37   37   37     Sn   50  --   1.65048077E+02  4.68359270E+01  3.50504252E-01  1.28949787E+01
  38   38   38     Sn   50  --   2.03272671E+02  4.77731928E+01  2.27894819E+00  1.34896564E+01
  39   39   39     Sn   50  --   1.30569146E+02  4.73003848E+01  9.98948646E-02  1.28109467E+01
  40   40   40     Sn   50  --   2.05622786E+02  4.87678243E+01  1.01756667E-01  1.41090442E+01
  41   41   41     Sn   50  --   1.91275119E+02  4.81999304E+01 -2.21784785E-01  1.37604840E+01
  42   42   42     Sn   50  --   1.33303061E+02  4.69635356E+01  4.71906953E-01  1.28086748E+01
  43   43   43     Sn   50  --   2.06470515E+02  4.85065046E+01 -7.69824275E+00  1.41588272E+01
  44   44   44     Sn   50  --   2.08540371E+02  4.85003746E+01 -2.44569651E+00  1.35170589E+01
  45   45   45     Sn   50  --   1.28769204E+02  4.99169390E+01  2.27621207E+00  1.27415009E+01
  46   46   46     Sn   50  --   2.06568450E+02  5.50981016E+01  5.71617871E+00  1.40477347E+01
  47   47   47     Sn   50  --   1.60182727E+02  4.70316926E+01 -7.76039115E-01  1.28968028E+01
  48   48   48     Sn   50  --   2.03584029E+02  4.88187365E+01 -1.54675615E+00  1.36229764E+01
  49   49   49     Sn   50  --   1.31399817E+02  4.71942440E+01  1.66782261E-01  1.28125051E+01
  50   50   50     Sn   50  --   9.55711362E+01  4.66246351E+01  3.47488083E-01  1.20815104E+01
  51   51   51     Sn   50  --   2.12612670E+02  4.79410022E+01  9.47936482E-02  1.40431634E+01
  52   52   52     Sn   50  --   1.59645706E+02  5.18545712E+01  4.60555618E-01  1.28493970E+01
  53   53   53     Sn   50  --   1.78288999E+02  4.83180688E+01 -4.34596709E-01  1.37414721E+01
  54   54   54     Sn   50  --   1.31464159E+02  4.80284524E+01 -8.88727771E-03  1.28077034E+01
------------------------------------------------------------------------------------------------
  Sum                            6.49989875E+03  1.46282957E+03 -2.33616772E-12  5.22000000E+02
```

critic2 took 14.9 s, reading the grids included, with 16 threads (AMD EPYC).

The error bar is the size of the change in each element's mean. It covers the settings, but neither the functional nor the choice of how to divide space.

| Element | First run (e) | Lighter settings (e) | ± |
| --- | --- | --- | --- |
| Mn | +1.307 | +1.309 | 0.002 |
| Sn | +0.759 | +0.756 | 0.003 |
| H | +0.370 | +0.390 | 0.019 |
| N | -1.572 | -1.575 | 0.003 |

Hirshfeld's rule divides space otherwise. It shares the density at each point among the atoms in proportion to their free, neutral densities, and usually gives smaller charges. Here it was applied to the smooth valence density of the first run.

```
* Integrated atomic properties
# Integrable properties 1 to 4
# Id   cp   ncp   Name  Z   mult     Volume            Pop             Lap          electrons
  1    1    1      H    1   --   4.09430593E+01  9.49808082E-01  9.22324853E-01  9.43815000E-01
  2    2    2      H    1   --   3.31136172E+01  9.67192786E-01  9.44543768E-01  9.61222443E-01
  3    3    3      H    1   --   3.44814808E+01  9.64345727E-01  9.34496516E-01  9.58565023E-01
  4    4    4      H    1   --   4.83660433E+01  9.41108916E-01  9.27130339E-01  9.35887217E-01
  5    5    5      H    1   --   3.42682183E+01  9.61403803E-01  9.48361533E-01  9.55124245E-01
  6    6    6      H    1   --   3.41085802E+01  9.62867105E-01  9.39040850E-01  9.57019106E-01
  7    7    7      N    7   --   6.37851786E+01  7.32428447E+00 -2.28555436E+00  5.33283488E+00
  8    8    8      N    7   --   5.63868901E+01  7.35820325E+00 -1.85715707E+00  5.35142017E+00
  9    9    9      N    7   --   5.66834112E+01  7.35322374E+00 -1.81927706E+00  5.35447764E+00
  10   10   10     N    7   --   5.73301393E+01  7.35050382E+00 -1.89854021E+00  5.33924866E+00
  11   11   11     N    7   --   6.12050524E+01  7.36500143E+00 -2.30802736E+00  5.34400102E+00
  12   12   12     N    7   --   5.65755343E+01  7.39675618E+00 -1.76962981E+00  5.37128306E+00
  13   13   13     N    7   --   5.63819164E+01  7.36453831E+00 -1.77609507E+00  5.36515779E+00
  14   14   14     N    7   --   6.26495043E+01  7.32756698E+00 -2.30585450E+00  5.34397390E+00
  15   15   15     N    7   --   5.57005217E+01  7.34388641E+00 -1.82489274E+00  5.34994231E+00
  16   16   16     N    7   --   6.37787632E+01  7.37370472E+00 -2.26909344E+00  5.35484594E+00
  17   17   17     N    7   --   5.76775994E+01  7.36110906E+00 -1.84038240E+00  5.34250624E+00
  18   18   18     N    7   --   5.63745485E+01  7.36587564E+00 -1.77181993E+00  5.36896282E+00
  19   19   19     N    7   --   5.74554136E+01  7.34536350E+00 -1.84113103E+00  5.34610323E+00
  20   20   20     N    7   --   6.20433645E+01  7.32649377E+00 -2.35573238E+00  5.32109812E+00
  21   21   21     N    7   --   5.66623049E+01  7.36838163E+00 -1.83215946E+00  5.35421281E+00
  22   22   22     N    7   --   5.62125251E+01  7.35222419E+00 -1.84611125E+00  5.35040269E+00
  23   23   23     N    7   --   6.18985378E+01  7.32880777E+00 -2.31319217E+00  5.34352522E+00
  24   24   24     N    7   --   5.54629049E+01  7.42150636E+00 -1.77161698E+00  5.37201934E+00
  25   25   25     Mn   25  --   1.26788440E+02  2.46083342E+01  1.24838117E+00  1.47970568E+01
  26   26   26     Mn   25  --   1.20023109E+02  2.43017702E+01  1.60749976E+00  1.47776533E+01
  27   27   27     Mn   25  --   1.58166761E+02  2.54739831E+01  1.35299207E+00  1.47061808E+01
  28   28   28     Mn   25  --   1.24572889E+02  2.45514321E+01  1.63533623E+00  1.47806647E+01
  29   29   29     Mn   25  --   1.52894783E+02  2.86878279E+01  1.30862141E+00  1.47334452E+01
  30   30   30     Mn   25  --   1.21714817E+02  2.46722701E+01  1.61817129E+00  1.47843782E+01
  31   31   31     Sn   50  --   1.45362721E+02  4.78788855E+01  1.98492818E+00  1.35418189E+01
  32   32   32     Sn   50  --   1.92632052E+02  4.91822980E+01 -2.47380800E-02  1.40436617E+01
  33   33   33     Sn   50  --   1.78568394E+02  4.79733006E+01  1.47836428E+00  1.36076571E+01
  34   34   34     Sn   50  --   2.08114364E+02  4.85034484E+01  4.58621190E-01  1.39212740E+01
  35   35   35     Sn   50  --   1.45713389E+02  4.79500473E+01  2.00277459E+00  1.35386696E+01
  36   36   36     Sn   50  --   2.00927683E+02  4.85955976E+01  1.77034692E-02  1.40155001E+01
  37   37   37     Sn   50  --   1.96083768E+02  5.71556785E+01  1.35431874E+00  1.37048700E+01
  38   38   38     Sn   50  --   2.12994561E+02  4.82618540E+01  5.07555151E-01  1.38951281E+01
  39   39   39     Sn   50  --   1.59101872E+02  4.82357631E+01  1.37666143E+00  1.37001750E+01
  40   40   40     Sn   50  --   1.97394131E+02  5.08902709E+01 -2.32927450E-03  1.40220641E+01
  41   41   41     Sn   50  --   1.94616587E+02  5.79773805E+01  4.50861510E-01  1.39092099E+01
  42   42   42     Sn   50  --   1.62359713E+02  4.82597409E+01  1.37231080E+00  1.36925036E+01
  43   43   43     Sn   50  --   1.96200898E+02  4.93250518E+01 -1.65586047E-02  1.40374812E+01
  44   44   44     Sn   50  --   2.15201907E+02  4.83168507E+01  4.95077666E-01  1.38997455E+01
  45   45   45     Sn   50  --   1.59929380E+02  5.95885658E+01  1.38366657E+00  1.36886503E+01
  46   46   46     Sn   50  --   2.01152405E+02  4.84473877E+01  1.20322342E-02  1.40165803E+01
  47   47   47     Sn   50  --   1.90621043E+02  4.90569133E+01  1.35917989E+00  1.37063186E+01
  48   48   48     Sn   50  --   2.09032002E+02  4.95221440E+01  4.67094156E-01  1.39083497E+01
  49   49   49     Sn   50  --   1.59946643E+02  4.85010296E+01  1.38334425E+00  1.36990584E+01
  50   50   50     Sn   50  --   1.43617123E+02  4.79395985E+01  1.99312570E+00  1.35381086E+01
  51   51   51     Sn   50  --   2.06249741E+02  4.85196197E+01 -1.02609525E-04  1.40264785E+01
  52   52   52     Sn   50  --   1.97490262E+02  4.79514892E+01  1.39038821E+00  1.36791055E+01
  53   53   53     Sn   50  --   1.82721914E+02  4.82520826E+01  4.80476293E-01  1.39109923E+01
  54   54   54     Sn   50  --   1.60160287E+02  4.80536841E+01  1.37461169E+00  1.36995728E+01
------------------------------------------------------------------------------------------------
  Sum                            6.49989875E+03  1.48480846E+03 -1.47600243E-09  5.22000002E+02
```

critic2 took 39.7 s, reading the grids included, with 16 threads (AMD EPYC).

| Element | Valence | Mean N | Hirshfeld charge (e) | Bader charge (e) |
| --- | --- | --- | --- | --- |
| Mn | 15 | 14.763 | +0.237 | +1.307 |
| Sn | 14 | 13.808 | +0.192 | +0.759 |
| H | 1 | 0.952 | +0.048 | +0.370 |
| N | 5 | 5.350 | -0.350 | -1.572 |

The nominal charges are oxidation states that were assumed with the composition, and not calculated, so they need not be this structure's. Against them the mean Bader charges are Mn +1.31 for +2 (65%), Sn +0.76 for +2 (38%), H +0.37 for -1 (the opposite sign) and N -1.57 for -3 (52%).

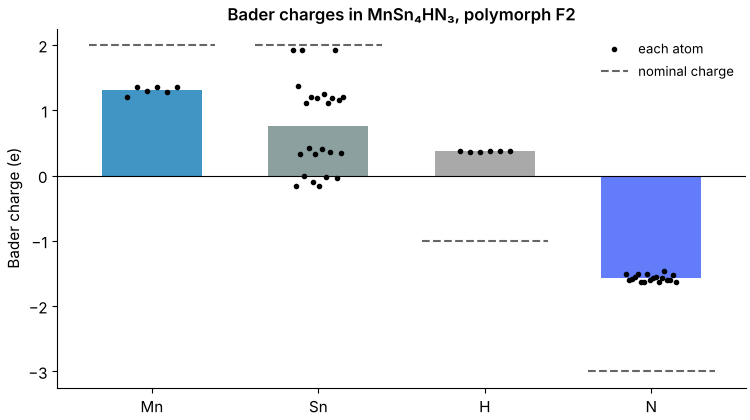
Ordering F2-8 (P1). The Bader charge of each atom (dots) and each element's mean (bars), with the assumed nominal charges (dashed).

Neighbours are pairs with no third atom in the sphere that they span, and within 1.2 times either atom's nearest distance, with each distance scaled by the two covalent radii. A contact with under a fifth of the density of the densest one between the same elements is left out, as is one whose line dips twice. Along each pair's straight line the density of all electrons was interpolated, and its least value found. That lies close to the bond critical point of an unbent bond. It is low where closed shells touch, and higher where electrons are shared. Its place divides the distance into two radii.

| Pair | Distance (Å) | In the cell | Least density (e/Å³) | First radius (Å) | Second radius (Å) |
| --- | --- | --- | --- | --- | --- |
| H2–N5 | 1.028 | 1 | 2.202 | 0.26 | 0.77 |
| H4–N10 | 1.028 | 1 | 2.189 | 0.26 | 0.77 |
| H5–N14 | 1.029 | 1 | 2.204 | 0.26 | 0.77 |
| H6–N17 | 1.029 | 1 | 2.200 | 0.26 | 0.77 |
| H3–N8 | 1.030 | 1 | 2.190 | 0.26 | 0.77 |
| H1–N1 | 1.031 | 1 | 2.195 | 0.26 | 0.77 |
| Sn5–N6 | 2.033 | 1 | 0.795 | 1.04 | 1.00 |
| Sn20–N18 | 2.033 | 1 | 0.793 | 1.04 | 1.00 |
| Sn1–N12 | 2.037 | 1 | 0.787 | 1.04 | 1.00 |
| Sn1–N15 | 2.066 | 1 | 0.744 | 1.05 | 1.01 |
| Sn20–N9 | 2.067 | 1 | 0.743 | 1.05 | 1.01 |
| Sn5–N9 | 2.069 | 1 | 0.740 | 1.06 | 1.01 |
| Sn20–N3 | 2.069 | 1 | 0.740 | 1.06 | 1.01 |
| Sn1–N3 | 2.077 | 1 | 0.729 | 1.06 | 1.02 |
| Sn5–N15 | 2.077 | 1 | 0.729 | 1.06 | 1.02 |
| Sn3–N10 | 2.095 | 1 | 0.713 | 1.07 | 1.03 |
| Sn24–N7 | 2.105 | 1 | 0.689 | 1.07 | 1.03 |
| Sn20–N16 | 2.107 | 1 | 0.680 | 1.07 | 1.03 |
| Sn15–N7 | 2.111 | 1 | 0.680 | 1.08 | 1.03 |
| Sn1–N2 | 2.115 | 1 | 0.669 | 1.08 | 1.04 |
| Sn5–N4 | 2.121 | 1 | 0.662 | 1.08 | 1.04 |
| Sn3–N1 | 2.127 | 1 | 0.666 | 1.08 | 1.04 |
| Sn12–N16 | 2.141 | 1 | 0.639 | 1.09 | 1.05 |
| Sn19–N2 | 2.145 | 1 | 0.634 | 1.09 | 1.05 |
| Sn9–N13 | 2.147 | 1 | 0.639 | 1.09 | 1.05 |
| Sn19–N11 | 2.150 | 1 | 0.637 | 1.10 | 1.05 |
| Sn9–N2 | 2.153 | 1 | 0.624 | 1.10 | 1.05 |
| Sn9–N11 | 2.155 | 1 | 0.630 | 1.10 | 1.06 |
| Sn15–N16 | 2.155 | 1 | 0.620 | 1.10 | 1.06 |
| Sn24–N13 | 2.159 | 1 | 0.624 | 1.10 | 1.06 |
| Sn3–N14 | 2.160 | 1 | 0.621 | 1.08 | 1.08 |
| Sn12–N13 | 2.162 | 1 | 0.622 | 1.10 | 1.06 |
| Sn15–N11 | 2.163 | 1 | 0.620 | 1.10 | 1.06 |
| Sn14–N12 | 2.170 | 1 | 0.595 | 1.11 | 1.06 |
| Sn23–N18 | 2.171 | 1 | 0.596 | 1.11 | 1.06 |
| Sn19–N4 | 2.174 | 1 | 0.602 | 1.09 | 1.09 |
| Sn17–N5 | 2.178 | 1 | 0.602 | 1.09 | 1.09 |
| Sn7–N5 | 2.185 | 1 | 0.594 | 1.09 | 1.09 |
| Sn8–N6 | 2.185 | 1 | 0.578 | 1.11 | 1.07 |
| Sn22–N17 | 2.190 | 1 | 0.588 | 1.09 | 1.09 |
| Sn22–N8 | 2.192 | 1 | 0.586 | 1.10 | 1.10 |
| Sn17–N17 | 2.195 | 1 | 0.583 | 1.10 | 1.10 |
| Sn24–N4 | 2.203 | 1 | 0.567 | 1.10 | 1.10 |
| Sn22–N1 | 2.213 | 1 | 0.553 | 1.11 | 1.11 |
| Sn7–N8 | 2.216 | 1 | 0.559 | 1.11 | 1.11 |
| Sn12–N4 | 2.223 | 1 | 0.546 | 1.11 | 1.11 |
| Sn17–N14 | 2.228 | 1 | 0.542 | 1.11 | 1.11 |
| Sn7–N14 | 2.238 | 1 | 0.530 | 1.12 | 1.12 |
| Sn11–N9 | 2.251 | 1 | 0.506 | 1.13 | 1.13 |
| Sn18–N15 | 2.269 | 1 | 0.487 | 1.13 | 1.13 |
| Sn4–N3 | 2.296 | 1 | 0.463 | 1.15 | 1.15 |
| Mn1–N7 | 2.030 | 1 | 0.617 | 0.99 | 1.04 |
| Mn6–N18 | 2.041 | 1 | 0.593 | 1.00 | 1.04 |
| Mn4–N12 | 2.050 | 1 | 0.579 | 1.00 | 1.05 |
| Mn2–N18 | 2.055 | 1 | 0.572 | 1.01 | 1.05 |
| Mn3–N8 | 2.056 | 1 | 0.585 | 1.01 | 1.05 |
| Mn6–N6 | 2.058 | 1 | 0.569 | 1.01 | 1.05 |
| Mn4–N6 | 2.061 | 1 | 0.565 | 1.01 | 1.05 |
| Mn5–N10 | 2.063 | 1 | 0.575 | 1.01 | 1.05 |
| Mn5–N5 | 2.064 | 1 | 0.574 | 1.01 | 1.05 |
| Mn3–N17 | 2.066 | 1 | 0.572 | 1.01 | 1.05 |
| Mn2–N12 | 2.070 | 1 | 0.555 | 1.01 | 1.06 |
| Mn2–N9 | 2.076 | 1 | 0.546 | 1.02 | 1.06 |
| Mn4–N3 | 2.078 | 1 | 0.543 | 1.02 | 1.06 |
| Mn1–N16 | 2.081 | 1 | 0.549 | 1.02 | 1.06 |
| Mn2–N7 | 2.084 | 1 | 0.532 | 1.02 | 1.06 |
| Mn5–N1 | 2.084 | 1 | 0.548 | 1.02 | 1.06 |
| Mn3–N10 | 2.085 | 1 | 0.547 | 1.02 | 1.06 |
| Mn1–N2 | 2.090 | 1 | 0.541 | 1.02 | 1.07 |
| Mn6–N13 | 2.097 | 1 | 0.517 | 1.03 | 1.07 |
| Mn6–N15 | 2.107 | 1 | 0.511 | 1.03 | 1.07 |
| Mn4–N11 | 2.115 | 1 | 0.497 | 1.04 | 1.08 |
| Mn1–Sn2 | 2.859 | 1 | 0.238 | 1.29 | 1.57 |
| Mn5–Sn13 | 2.890 | 1 | 0.229 | 1.30 | 1.59 |
| Mn3–Sn10 | 3.002 | 1 | 0.189 | 1.35 | 1.65 |
| Sn2–Sn3 | 2.831 | 1 | 0.361 | 1.36 | 1.47 |
| Sn6–Sn9 | 2.873 | 1 | 0.334 | 1.38 | 1.49 |
| Sn16–Sn19 | 2.876 | 1 | 0.330 | 1.38 | 1.50 |
| Sn21–Sn24 | 2.876 | 1 | 0.331 | 1.38 | 1.50 |
| Sn13–Sn15 | 2.908 | 1 | 0.320 | 1.40 | 1.51 |
| Sn10–Sn12 | 2.934 | 1 | 0.303 | 1.41 | 1.53 |
| Sn13–Sn21 | 3.118 | 1 | 0.222 | 1.56 | 1.56 |
| Sn13–Sn2 | 3.130 | 1 | 0.219 | 1.56 | 1.56 |
| Sn10–Sn21 | 3.160 | 1 | 0.208 | 1.58 | 1.58 |
| Sn23–Sn4 | 3.160 | 1 | 0.210 | 1.61 | 1.55 |
| Sn11–Sn18 | 3.166 | 1 | 0.209 | 1.58 | 1.58 |
| Sn23–Sn8 | 3.169 | 1 | 0.205 | 1.62 | 1.55 |
| Sn16–Sn6 | 3.171 | 1 | 0.207 | 1.59 | 1.59 |
| Sn10–Sn16 | 3.183 | 1 | 0.202 | 1.59 | 1.59 |
| Sn18–Sn23 | 3.204 | 1 | 0.197 | 1.60 | 1.60 |
| Sn2–Sn6 | 3.208 | 1 | 0.194 | 1.60 | 1.60 |
| Sn14–Sn4 | 3.209 | 1 | 0.198 | 1.60 | 1.60 |
| Sn11–Sn4 | 3.234 | 1 | 0.190 | 1.62 | 1.62 |
| Sn10–Sn6 | 3.255 | 1 | 0.181 | 1.63 | 1.63 |
| Sn11–Sn14 | 3.269 | 1 | 0.177 | 1.63 | 1.63 |
| Sn14–Sn23 | 3.270 | 1 | 0.173 | 1.60 | 1.67 |
| Sn11–Sn8 | 3.281 | 1 | 0.174 | 1.67 | 1.61 |
| Sn16–Sn21 | 3.309 | 1 | 0.166 | 1.65 | 1.65 |
| Sn16–Sn2 | 3.320 | 1 | 0.162 | 1.69 | 1.63 |
| Sn22–Sn4 | 3.320 | 1 | 0.163 | 1.73 | 1.59 |
| Sn10–Sn13 | 3.341 | 1 | 0.154 | 1.67 | 1.67 |
| Sn11–Sn23 | 3.374 | 1 | 0.154 | 1.69 | 1.69 |
| Sn18–Sn8 | 3.375 | 1 | 0.154 | 1.69 | 1.69 |
| Sn2–Sn21 | 3.411 | 1 | 0.141 | 1.71 | 1.71 |
| Sn13–Sn6 | 3.413 | 1 | 0.139 | 1.71 | 1.71 |
| Sn18–Sn8 | 3.425 | 1 | 0.141 | 1.71 | 1.71 |
| Sn11–Sn23 | 3.432 | 1 | 0.142 | 1.72 | 1.72 |
| Sn17–Sn18 | 3.532 | 1 | 0.118 | 1.84 | 1.70 |
| Sn14–Sn18 | 3.577 | 1 | 0.111 | 1.79 | 1.79 |
| Sn14–Sn4 | 3.592 | 1 | 0.111 | 1.80 | 1.80 |

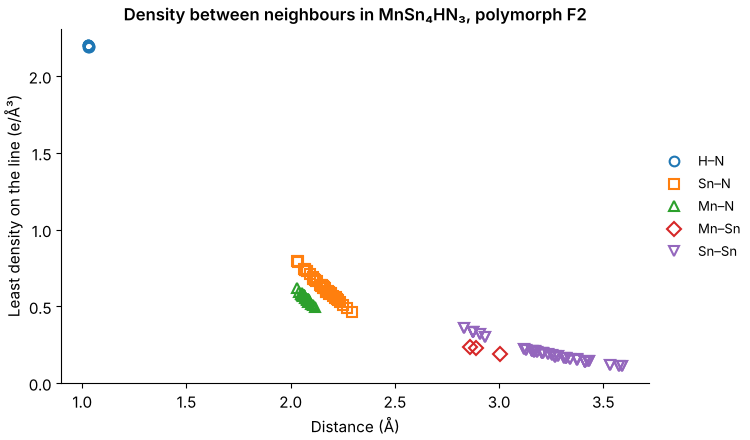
Ordering F2-8 (P1). The least electron density on the straight line between each pair of neighbours, against their distance.

This is the density in e/Å³ along the densest contact of each pair of elements, against the share of the way from the first atom to the second.

| Share | H–N, 1.03 Å | Sn–N, 2.03 Å | Mn–N, 2.03 Å | Mn–Sn, 2.86 Å | Sn–Sn, 2.83 Å |
| --- | --- | --- | --- | --- | --- |
| 0.15 | 2.33 | 33.3 | 21.6 | 11.8 | 19.7 |
| 0.20 | 2.23 | 21.8 | 13.7 | 4.52 | 7.8 |
| 0.25 | 2.2 | 11.9 | 7.14 | 1.66 | 2.74 |
| 0.30 | 2.23 | 5.62 | 3.44 | 0.683 | 1.11 |
| 0.35 | 2.31 | 2.67 | 1.7 | 0.359 | 0.596 |
| 0.40 | 2.42 | 1.42 | 0.953 | 0.258 | 0.426 |
| 0.45 | 2.58 | 0.941 | 0.671 | 0.238 | 0.369 |
| 0.50 | 2.77 | 0.8 | 0.619 | 0.255 | 0.362 |
| 0.55 | 3 | 0.829 | 0.704 | 0.305 | 0.391 |
| 0.60 | 3.27 | 0.975 | 0.903 | 0.404 | 0.468 |
| 0.65 | 3.58 | 1.24 | 1.24 | 0.603 | 0.647 |
| 0.70 | 4.07 | 1.64 | 1.71 | 1.11 | 1.15 |
| 0.75 | 5.44 | 2.18 | 2.37 | 2.63 | 2.74 |
| 0.80 | 10.3 | 2.83 | 3.17 | 7.44 | 7.77 |
| 0.85 | 28.4 | 3.79 | 4.28 | 19.2 | 19.8 |

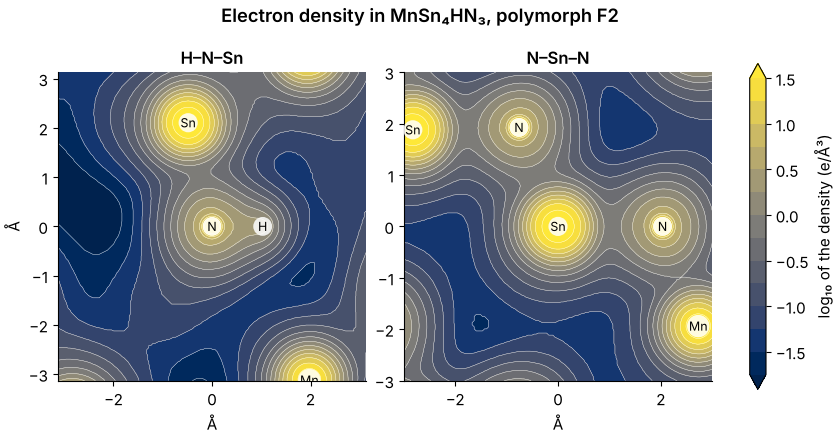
Ordering F2-8 (P1). The density of all electrons in planes through H–N–Sn and N–Sn–N, with contours a quarter of a decade apart. Atoms within 0.35 Å of a plane are labelled.

The electron localisation function, ELF, is near 1 where electrons pair, 0.5 in a uniform gas, and near 0 between closed shells. It was found from the smooth valence orbitals, as the mean of the two spins', on a grid of 42×54×100 points, so it is only qualitative near a nucleus, and means nothing inside the cores. These are its values along the same lines.

| Share | H–N | Sn–N | Mn–N | Mn–Sn | Sn–Sn |
| --- | --- | --- | --- | --- | --- |
| 0.25 | 0.98 | 0.04 | 0.69 | 0.44 | 0.20 |
| 0.30 | 0.97 | 0.11 | 0.57 | 0.21 | 0.31 |
| 0.35 | 0.96 | 0.20 | 0.35 | 0.14 | 0.34 |
| 0.40 | 0.94 | 0.28 | 0.18 | 0.22 | 0.40 |
| 0.45 | 0.91 | 0.34 | 0.15 | 0.43 | 0.55 |
| 0.50 | 0.88 | 0.41 | 0.29 | 0.55 | 0.69 |
| 0.55 | 0.83 | 0.54 | 0.53 | 0.56 | 0.65 |
| 0.60 | 0.75 | 0.69 | 0.73 | 0.50 | 0.52 |
| 0.65 | 0.63 | 0.78 | 0.84 | 0.45 | 0.44 |
| 0.70 | 0.49 | 0.80 | 0.87 | 0.40 | 0.37 |
| 0.75 | 0.35 | 0.75 | 0.84 | 0.27 | 0.23 |

| Pair | Mean ELF where the density is least |
| --- | --- |
| H–N | 0.98 |
| Sn–N | 0.38 |
| Mn–N | 0.25 |
| Mn–Sn | 0.45 |
| Sn–Sn | 0.47 |

Its maxima above 0.6 that lie over 0.45 Å from every nucleus mark bonding pairs, lone pairs, or the closed outer shell of an anion or a cation. One this close to a heavy atom can lie inside its core. In a void with almost no density the function is unreliable. Those over 0.5 Å beyond the nearest atom's covalent radius aren't listed. This is the highest beside each site.

| Nearest site | ELF | Fractional position | Distance (Å) | Next nearest | Its distance (Å) |
| --- | --- | --- | --- | --- | --- |
| N1 | 0.90 | 0.429 0.870 0.070 | 0.67 | Mn5 | 1.45 |
| N5 | 0.89 | 0.310 0.111 0.060 | 0.66 | H2 | 1.39 |
| N8 | 0.89 | 0.119 0.556 0.080 | 0.67 | Mn3 | 1.43 |
| N17 | 0.89 | 0.738 0.537 0.070 | 0.60 | H6 | 1.34 |
| N10 | 0.89 | 0.071 0.889 0.070 | 0.61 | H4 | 1.35 |
| N3 | 0.88 | 0.905 0.889 0.480 | 0.60 | Mn4 | 1.48 |
| N9 | 0.88 | 0.071 0.574 0.480 | 0.63 | Mn2 | 1.46 |
| N15 | 0.88 | 0.595 0.222 0.470 | 0.61 | Mn6 | 1.50 |
| N14 | 0.88 | 0.929 0.204 0.080 | 0.68 | H5 | 1.41 |
| N13 | 0.88 | 0.476 0.333 0.600 | 0.60 | Mn6 | 1.50 |
| N2 | 0.88 | 0.643 0.963 0.650 | 0.63 | Mn1 | 1.48 |
| N16 | 0.88 | 0.786 0.722 0.660 | 0.62 | Mn1 | 1.51 |
| N11 | 0.87 | 0.143 0.000 0.590 | 0.70 | Mn4 | 1.42 |
| N7 | 0.87 | 0.286 0.667 0.600 | 0.62 | Mn2 | 1.51 |
| N18 | 0.87 | 0.476 0.463 0.490 | 0.62 | Mn6 | 1.44 |
| N12 | 0.87 | 0.262 0.889 0.470 | 0.59 | Mn4 | 1.46 |
| N6 | 0.87 | 0.238 0.241 0.470 | 0.64 | Mn6 | 1.46 |
| N4 | 0.86 | 0.095 0.389 0.650 | 0.67 | Sn24 | 1.53 |
| Mn6 | 0.72 | 0.429 0.296 0.480 | 0.47 | N6 | 1.88 |
| Mn3 | 0.72 | 0.952 0.593 0.080 | 0.46 | N8 | 1.88 |
| Mn5 | 0.72 | 0.214 0.963 0.030 | 0.47 | N10 | 1.95 |
| Mn4 | 0.72 | 0.119 0.926 0.510 | 0.47 | N12 | 1.86 |
| Mn2 | 0.71 | 0.262 0.630 0.480 | 0.49 | N9 | 1.87 |
| Sn7 | 0.69 | 0.119 0.333 0.220 | 1.42 | Sn8 | 2.54 |
| Sn3 | 0.69 | 0.714 0.852 0.940 | 1.39 | Sn2 | 1.63 |
| Sn2 | 0.68 | 0.690 0.889 0.930 | 1.43 | Sn3 | 1.48 |
| Sn15 | 0.67 | 0.167 0.833 0.780 | 1.40 | Sn13 | 1.52 |
| Sn14 | 0.67 | 0.190 0.796 0.240 | 1.53 | H4 | 2.35 |
| Sn17 | 0.67 | 0.714 0.278 0.210 | 1.37 | Sn18 | 2.37 |
| Sn24 | 0.67 | 0.310 0.500 0.780 | 1.43 | Sn21 | 1.48 |
| Sn9 | 0.66 | 0.476 0.130 0.770 | 1.35 | Sn6 | 1.56 |
| Sn19 | 0.66 | 0.024 0.204 0.770 | 1.35 | Sn16 | 1.57 |
| Sn12 | 0.66 | 0.833 0.481 0.780 | 1.38 | Sn10 | 1.58 |
| Sn8 | 0.64 | 0.071 0.056 0.250 | 1.45 | H4 | 2.10 |
| Sn22 | 0.63 | 0.524 0.630 0.220 | 1.37 | Sn4 | 2.27 |
| Sn13 | 0.63 | 0.262 0.944 0.940 | 1.41 | Mn5 | 1.74 |
| Sn10 | 0.62 | 0.929 0.593 0.950 | 1.41 | Mn3 | 1.74 |
| Sn18 | 0.62 | 0.524 0.056 0.250 | 1.45 | H1 | 2.02 |
| Sn21 | 0.61 | 0.405 0.593 0.960 | 1.50 | H3 | 1.94 |
| Sn4 | 0.61 | 0.857 0.833 0.260 | 1.44 | H4 | 2.36 |
| Sn6 | 0.60 | 0.571 0.241 0.950 | 1.45 | H5 | 1.91 |

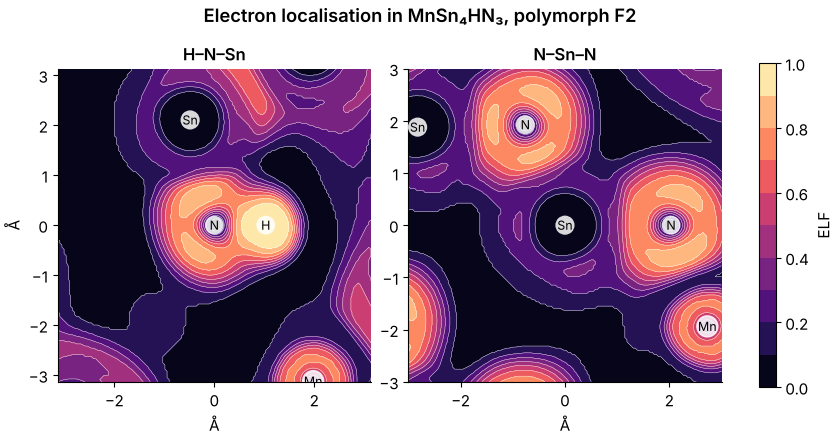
Ordering F2-8 (P1). The electron localisation function of the valence electrons in planes through H–N–Sn and N–Sn–N. Atoms within 0.35 Å of a plane are labelled, and values inside their cores mean nothing. Any specks or ragged edges where the density is low are numerical noise.

VASP averages an electron's electrostatic energy in the smooth density over a small sphere round each nucleus. Between atoms of one element, a lower energy tends to bind the core electrons more tightly. It isn't a core level, which also feels exchange and correlation, and the true shape of the atom's own shells inside its sphere. So calculated core levels can split by more or less. These are VASP's values in eV, with the atoms in order of atomic number.

```
 average (electrostatic) potential at core
       1 -34.2257       2 -33.9015       3 -33.8645       4 -33.8407       5 -34.1547
       6 -33.9030       7-121.5220       8-121.6892       9-121.2954      10-121.9610
      11-121.1251      12-120.8137      13-121.1120      14-121.1808      15-121.4133
      16-121.0846      17-121.5659      18-120.8287      19-121.5328      20-121.6762
      21-121.3683      22-121.6712      23-121.1860      24-120.7129      25 -94.1331
      26 -93.2129      27 -93.8487      28 -93.2016      29 -93.7804      30 -93.2109
      31 -81.4056      32 -80.7261      33 -81.3622      34 -80.7726      35 -81.4629
      36 -80.6425      37 -80.7966      38 -80.7449      39 -81.4301      40 -80.7258
      41 -80.8652      42 -81.5333      43 -80.6657      44 -80.7185      45 -81.3817
      46 -80.6477      47 -80.8347      48 -80.8283      49 -81.5199      50 -81.3888
      51 -80.6084      52 -80.8389      53 -80.7149      54 -81.3752
```

| Site | Energy at the core (eV) | Below the element's mean (eV) | Madelung potential of the Bader charges (V) | Of the nominal charges (V) |
| --- | --- | --- | --- | --- |
| Mn1 | -94.133 | +0.57 | -15.68 | -21.57 |
| Mn2 | -93.213 | -0.35 | -22.30 | -43.95 |
| Mn3 | -93.849 | +0.28 | -12.23 | -34.59 |
| Mn4 | -93.202 | -0.36 | -22.36 | -45.36 |
| Mn5 | -93.780 | +0.22 | -11.86 | -32.49 |
| Mn6 | -93.211 | -0.35 | -22.36 | -44.69 |
| Sn1 | -81.406 | +0.41 | -25.56 | -44.82 |
| Sn2 | -80.726 | -0.27 | +4.72 | +14.78 |
| Sn3 | -81.362 | +0.36 | -11.86 | -27.98 |
| Sn4 | -80.773 | -0.23 | -2.85 | -15.52 |
| Sn5 | -81.463 | +0.46 | -25.90 | -45.21 |
| Sn6 | -80.642 | -0.36 | +3.12 | +7.79 |
| Sn7 | -80.797 | -0.20 | -9.02 | -33.98 |
| Sn8 | -80.745 | -0.25 | -4.21 | -16.41 |
| Sn9 | -81.430 | +0.43 | -14.34 | -17.64 |
| Sn10 | -80.726 | -0.27 | +3.94 | +9.93 |
| Sn11 | -80.865 | -0.13 | -2.89 | -12.84 |
| Sn12 | -81.533 | +0.53 | -13.97 | -16.04 |
| Sn13 | -80.666 | -0.33 | +4.68 | +13.75 |
| Sn14 | -80.719 | -0.28 | -4.25 | -16.44 |
| Sn15 | -81.382 | +0.38 | -14.80 | -16.06 |
| Sn16 | -80.648 | -0.35 | +3.08 | +7.20 |
| Sn17 | -80.835 | -0.16 | -9.07 | -34.63 |
| Sn18 | -80.828 | -0.17 | -2.98 | -15.51 |
| Sn19 | -81.520 | +0.52 | -14.16 | -17.75 |
| Sn20 | -81.389 | +0.39 | -25.85 | -44.50 |
| Sn21 | -80.608 | -0.39 | +3.22 | +9.63 |
| Sn22 | -80.839 | -0.16 | -9.61 | -34.15 |
| Sn23 | -80.715 | -0.28 | -3.45 | -13.17 |
| Sn24 | -81.375 | +0.38 | -14.44 | -16.92 |
| H1 | -34.226 | +0.24 | -9.44 | -23.65 |
| H2 | -33.901 | -0.08 | -10.95 | -20.87 |
| H3 | -33.864 | -0.12 | -10.83 | -20.90 |
| H4 | -33.841 | -0.14 | -10.27 | -24.07 |
| H5 | -34.155 | +0.17 | -10.60 | -18.09 |
| H6 | -33.903 | -0.08 | -11.19 | -21.56 |
| N1 | -121.522 | +0.20 | +19.43 | +8.28 |
| N2 | -121.689 | +0.37 | +13.73 | +22.05 |
| N3 | -121.295 | -0.02 | +12.90 | +14.40 |
| N4 | -121.961 | +0.64 | +12.60 | +20.91 |
| N5 | -121.125 | -0.19 | +18.41 | +6.37 |
| N6 | -120.814 | -0.51 | +12.38 | +15.31 |
| N7 | -121.112 | -0.21 | +13.36 | +23.99 |
| N8 | -121.181 | -0.14 | +18.55 | +7.21 |
| N9 | -121.413 | +0.09 | +12.71 | +15.27 |
| N10 | -121.085 | -0.23 | +20.54 | +10.47 |
| N11 | -121.566 | +0.25 | +12.16 | +21.57 |
| N12 | -120.829 | -0.49 | +12.49 | +15.88 |
| N13 | -121.533 | +0.21 | +12.16 | +22.09 |
| N14 | -121.676 | +0.36 | +17.95 | +6.72 |
| N15 | -121.368 | +0.05 | +12.94 | +14.47 |
| N16 | -121.671 | +0.35 | +13.90 | +23.75 |
| N17 | -121.186 | -0.13 | +18.73 | +6.67 |
| N18 | -120.713 | -0.61 | +12.41 | +16.16 |

The Madelung potentials are Ewald sums over point charges at the other nuclei. A higher one binds electrons more tightly, but it leaves out the atom's own charge and the shapes of its neighbours, so it need not follow small shifts. Their energy, E = ½ Σ qV, is -8.10 eV per atom with the Bader charges and -17.44 with the nominal ones.

### Means over the orderings

The weights are scaled to add to one: 0.880 and 0.120. The spread is the weighted standard deviation.

| Element | Bader charge (e) | Spread between orderings (e) | Volume (Å³) |
| --- | --- | --- | --- |
| Mn | +1.307 | 0.000 | 12.67 |
| Sn | +0.760 | 0.000 | 24.58 |
| H | +0.371 | 0.000 | 3.95 |
| N | -1.572 | 0.000 | 15.17 |

| Pair | Distance (Å) | Least density (e/Å³) | Orderings that have it |
| --- | --- | --- | --- |
| H–N | 1.029 | 2.197 | F2-1 (P1) and F2-8 (P1) |
| Sn–N | 2.149 | 0.636 | F2-1 (P1) and F2-8 (P1) |
| Mn–N | 2.075 | 0.553 | F2-1 (P1) and F2-8 (P1) |
| Mn–Sn | 2.920 | 0.216 | F2-1 (P1) and F2-8 (P1) |
| Sn–Sn | 3.228 | 0.200 | F2-1 (P1) and F2-8 (P1) |

## Thermal expansion and heat capacity of polymorph F2

The phonons here are calculated in the learned interatomic potential that was used for the structure search.

A harmonic crystal doesn't expand. A real one does because its frequencies change with strain, so that straining it can lower the phonons' free energy at the cost of some elastic energy. Two routes are taken. The first expands to first order about the static structure, which gives every direction. The second finds the least of the free energy over several volumes, which also gives the bulk modulus against temperature, but it keeps the static shape of the cell at each volume. Neither includes the change of frequency that the phonons' own amplitudes bring.

Polymorph F2 is an ensemble of orderings. The values are for ordering F2-1 (P1, 54 atoms) and ordering F2-8 (P1, 54 atoms), which stand for 88% and 12% of its weight at 300 K, each for itself and for any uncalculated orderings that are assigned to it. Its values are their averages with those weights, scaled to add up to one, at every temperature, and a spread is their weighted standard deviation. Each is a periodic ordering, so disorder within a crystal isn't included.

### Ordering F2-1

The ordering (P1, 54 atoms) was taken from DFT and relaxed again in the learned potential, since phonons need a structure at rest in the forces that are used. Its volume went from 17.825 to 17.629 Å³ per atom, a change of −1.1%, and the furthest that an atom moved within the cell was 0.131 Å. The conventional cell is then a = 6.786, b = 8.808 and c = 16.577 Å, with α = 98.9°, β = 95.7° and γ = 101.1°.

The force constants come from moving each of the 54 atoms of the primitive cell by ±0.02 Å along three axes, in a supercell of 2592 atoms whose shortest repeat is 36.7 Å. On a mesh of 10×8×4 wave vectors, which avoids Γ, the frequencies reach 100.53 THz and average 12.44 THz. As interpolated, the lowest is imaginary, at 1.38i THz, and the 0.29% of the modes that are imaginary or under 0.1 THz are left out of every sum.

The softest interpolated modes were calculated again in supercells that hold their wave vectors, which are given in the conventional cell's reciprocal axes.

| q | Atoms in the supercell | Lowest mode as interpolated (THz) | Calculated directly (THz) |
| --- | --- | --- | --- |
| (−2/5, −1/10, −1/10) | 540 | 1.39i | 1.40i |
| (1/2, 0, 0) | 108 | 1.38i | 1.39i |
| (1/3, 1/6, 0) | 324 | 1.39i | 1.39i |

The mesh's modes are spread as follows, per atom of the crystal. Each mode is divided among the elements by their shares of its kinetic energy.

| Frequency (THz) | All | H | N | Mn | Sn |
| --- | --- | --- | --- | --- | --- |
| 0.00 to 3.35 | 0.9463 | 0.0019 | 0.0360 | 0.0702 | 0.8381 |
| 3.35 to 6.70 | 0.6171 | 0.0017 | 0.0440 | 0.1804 | 0.3910 |
| 6.70 to 10.05 | 0.1241 | 0.0018 | 0.0261 | 0.0472 | 0.0490 |
| 10.05 to 13.40 | 0.2115 | 0.0089 | 0.1769 | 0.0119 | 0.0138 |
| 13.40 to 16.76 | 0.5191 | 0.0100 | 0.4678 | 0.0217 | 0.0196 |
| 16.76 to 20.11 | 0.2213 | 0.0015 | 0.2062 | 0.0015 | 0.0121 |
| 20.11 to 23.46 | 0.0741 | 0.0511 | 0.0221 | 0.0001 | 0.0007 |
| 23.46 to 26.81 | 0.1111 | 0.1013 | 0.0094 | 0.0001 | 0.0003 |
| 26.81 to 30.16 | 0.0370 | 0.0338 | 0.0031 | 0.0000 | 0.0001 |
| 30.16 to 33.51 | 0.0185 | 0.0174 | 0.0011 | 0.0000 | 0.0001 |
| 97.18 to 100.54 | 0.1111 | 0.1039 | 0.0072 | 0.0000 | 0.0000 |

#### Heat capacity and entropy

With x = hν/kT, a mode adds k·x²eˣ/(eˣ − 1)² to the heat capacity, k[x/(eˣ − 1) − ln(1 − e⁻ˣ)] to the entropy, and hν/2 + kT ln(1 − e⁻ˣ) to the free energy. These are averaged over the mesh, and given per atom. The mean square frequency is 500.96 THz², which corresponds to a Debye temperature of (h/k)·√(5⟨ν²⟩/3) = 1387 K.

| T (K) | Free energy (meV) | Energy (meV) | Entropy (k) | Cv (k) | Cv (J/(g K)) |
| --- | --- | --- | --- | --- | --- |
| 0 | 77.18 | 77.18 | 0.0000 | 0.0000 | 0.0000 |
| 30 | 77.02 | 77.55 | 0.2056 | 0.4281 | 0.0559 |
| 40 | 76.78 | 78.01 | 0.3584 | 0.6397 | 0.0836 |
| 50 | 76.40 | 78.64 | 0.5210 | 0.8189 | 0.1070 |
| 75 | 74.84 | 80.78 | 0.9191 | 1.1415 | 0.1491 |
| 100 | 72.47 | 83.49 | 1.2791 | 1.3615 | 0.1779 |
| 125 | 69.36 | 86.62 | 1.6025 | 1.5391 | 0.2011 |
| 150 | 65.58 | 90.11 | 1.8972 | 1.6952 | 0.2215 |
| 200 | 56.25 | 98.00 | 2.4223 | 1.9571 | 0.2557 |
| 250 | 44.80 | 106.88 | 2.8816 | 2.1579 | 0.2819 |
| 300 | 31.49 | 116.52 | 3.2890 | 2.3085 | 0.3016 |
| 350 | 16.52 | 126.72 | 3.6537 | 2.4210 | 0.3163 |
| 400 | 0.06 | 137.34 | 3.9828 | 2.5058 | 0.3274 |
| 450 | −17.76 | 148.29 | 4.2819 | 2.5706 | 0.3358 |
| 500 | −36.80 | 159.48 | 4.5554 | 2.6211 | 0.3424 |
| 600 | −78.20 | 182.40 | 5.0402 | 2.6935 | 0.3519 |
| 700 | −123.48 | 205.83 | 5.4593 | 2.7426 | 0.3583 |
| 800 | −172.14 | 229.63 | 5.8280 | 2.7785 | 0.3630 |
| 900 | −223.81 | 253.69 | 6.1569 | 2.8062 | 0.3666 |
| 1000 | −278.16 | 277.98 | 6.4537 | 2.8285 | 0.3695 |

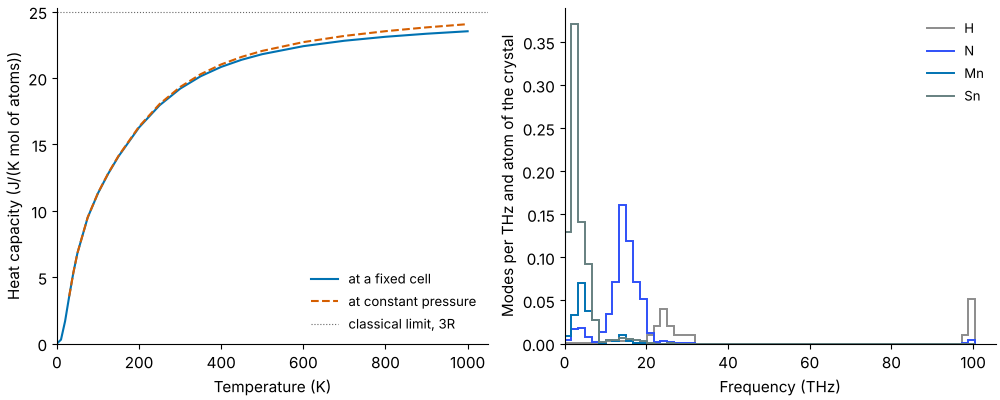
The lattice's heat capacity in ordering F2-1 (left), and the density of the phonons from which it comes, divided among the elements by their shares of each mode's kinetic energy (right).

#### Stiffness

The cell was strained by ±0.6% in each of the six Voigt directions, with shears as engineering strains, and its atoms were relaxed each time. x, y and z are the Cartesian axes in which the conventional cell's unit vectors are a = (1.000, 0.005, −0.006), b = (−0.197, 0.980, 0.000), c = (−0.092, −0.177, 0.980). Stresses are in GPa, and positive in tension.

| Strain | xx | yy | zz | yz | xz | xy | Energy (meV/atom) | Largest shift (Å) |
| --- | --- | --- | --- | --- | --- | --- | --- | --- |
| +xx | 0.751 | 0.348 | 0.110 | 0.014 | −0.003 | 0.004 | 0.249 | 0.020 |
| −xx | −0.771 | −0.355 | −0.116 | −0.013 | 0.005 | −0.004 | 0.254 | 0.020 |
| +yy | 0.345 | 0.726 | 0.110 | −0.011 | 0.002 | −0.006 | 0.240 | 0.026 |
| −yy | −0.357 | −0.742 | −0.113 | 0.012 | 0.002 | 0.006 | 0.244 | 0.026 |
| +zz | 0.108 | 0.105 | 0.401 | 0.000 | 0.004 | −0.002 | 0.133 | 0.034 |
| −zz | −0.119 | −0.117 | −0.444 | 0.003 | 0.001 | 0.003 | 0.144 | 0.034 |
| +yz | 0.013 | −0.012 | −0.004 | 0.057 | 0.000 | −0.003 | 0.019 | 0.025 |
| −yz | −0.014 | 0.012 | −0.001 | −0.055 | 0.003 | 0.003 | 0.018 | 0.025 |
| +xz | −0.004 | −0.001 | −0.001 | −0.002 | 0.048 | 0.013 | 0.015 | 0.034 |
| −xz | 0.004 | 0.000 | −0.003 | 0.001 | −0.044 | −0.013 | 0.014 | 0.035 |
| +xy | 0.005 | −0.009 | −0.002 | −0.002 | 0.014 | 0.200 | 0.066 | 0.023 |
| −xy | −0.004 | 0.003 | 0.003 | 0.004 | −0.011 | −0.199 | 0.065 | 0.023 |

Each column of the stiffness is the difference between two such stresses over 0.012. So C₁₁ = (0.751 − (−0.771))/0.012 = 126.8 GPa. Making the matrix symmetric and giving it the relaxed structure's symmetry changes no entry by more than 0.1 GPa.

| C (GPa) | xx | yy | zz | yz | xz | xy |
| --- | --- | --- | --- | --- | --- | --- |
| xx | 126.8 | 58.5 | 18.8 | 2.2 | −0.7 | 0.7 |
| yy | 58.5 | 122.3 | 18.5 | −2.0 | 0.0 | −1.0 |
| zz | 18.8 | 18.5 | 70.4 | −0.3 | 0.2 | −0.4 |
| yz | 2.2 | −2.0 | −0.3 | 9.3 | −0.2 | −0.5 |
| xz | −0.7 | 0.0 | 0.2 | −0.2 | 7.6 | 2.1 |
| xy | 0.7 | −1.0 | −0.4 | −0.5 | 2.1 | 33.2 |

Its least eigenvalue is 7.4 GPa, so it resists every strain. Its inverse is the compliance S, and one over the sum of S's upper left nine entries is the static bulk modulus under even pressure, 48.9 GPa.

#### Grüneisen parameters

The force constants were calculated again in each of the twelve strained cells. A mode with eigenvector e and angular frequency ω then has γᵢ = −⟨e|∂D/∂εᵢ|e⟩/(2ω²) = −∂ln ω/∂εᵢ, where D is the dynamical matrix, and its volume parameter is the mean of γ along x, y and z. The optical modes at Γ are these. Modes within 0.005 THz share their mean. No separate long-range electric term is added to the phonons, so the splitting of longitudinal from transverse optical modes is missing at Γ and rough near it.

| Mode | THz | Mostly | γ xx | γ yy | γ zz | γ volume |
| --- | --- | --- | --- | --- | --- | --- |
| 4 | 0.64 | Sn 75% | 0.39 | −0.54 | 3.70 | 1.19 |
| 5 | 0.70 | Sn 77% | −0.83 | 1.17 | 2.64 | 0.99 |
| 6 | 0.78 | Sn 94% | −0.33 | −0.97 | −0.15 | −0.49 |
| 7 | 0.85 | Sn 93% | −0.98 | 1.25 | 0.55 | 0.27 |
| 8 | 1.01 | Sn 99% | −0.54 | 5.82 | 0.35 | 1.88 |
| 9 | 1.22 | Sn 97% | 0.70 | 0.06 | 0.75 | 0.50 |
| 10 | 1.27 | Sn 98% | 0.60 | −0.05 | −0.79 | −0.08 |
| 11 | 1.32 | Sn 97% | 0.82 | 2.79 | 1.27 | 1.62 |
| 12 | 1.41 | Sn 96% | −0.27 | 2.29 | −0.40 | 0.54 |
| 13 | 1.45 | Sn 90% | −0.22 | −0.51 | −0.35 | −0.36 |
| 14 | 1.47 | Sn 92% | −0.71 | 0.78 | 0.03 | 0.03 |
| 15 | 1.61 | Sn 96% | 0.77 | 4.10 | 0.33 | 1.73 |
| 16 | 1.64 | Sn 96% | −0.27 | 3.50 | 0.41 | 1.21 |
| 17 | 1.67 | Sn 89% | 1.31 | 1.68 | 1.11 | 1.37 |
| 18 | 1.75 | Sn 68% | 0.43 | −0.09 | 0.14 | 0.16 |
| 19 | 1.77 | Sn 93% | 1.49 | 1.54 | 0.41 | 1.15 |
| 20 | 1.85 | Sn 84% | 0.62 | 2.66 | 1.72 | 1.66 |
| 21 | 1.87 | Sn 84% | 0.75 | 1.71 | 2.05 | 1.50 |
| 22 | 1.96 | Sn 94% | 1.01 | 2.16 | 0.14 | 1.11 |
| 23 | 2.01 | Sn 97% | 2.58 | 3.90 | 0.41 | 2.29 |
| 24 | 2.10 | Sn 75% | 0.14 | 0.59 | 0.17 | 0.30 |
| 25 | 2.15 | Sn 89% | −0.19 | 1.42 | 0.28 | 0.50 |
| 26 | 2.21 | Sn 88% | 0.53 | 0.41 | 1.50 | 0.81 |
| 27 | 2.23 | Sn 91% | 1.10 | 1.45 | 1.28 | 1.28 |
| 28 | 2.25 | Sn 88% | 0.38 | 0.87 | 2.16 | 1.14 |
| 29 | 2.32 | Sn 88% | −0.15 | 0.93 | 0.70 | 0.49 |
| 30 | 2.35 | Sn 92% | 1.45 | 1.92 | 0.46 | 1.28 |
| 31 | 2.37 | Sn 88% | 0.73 | 2.36 | 0.15 | 1.08 |
| 32 | 2.40 | Sn 86% | −0.25 | 1.12 | 0.92 | 0.60 |
| 33 | 2.46 | Sn 80% | −0.79 | 0.46 | 0.17 | −0.05 |
| 34 | 2.47 | Sn 83% | −0.02 | 0.10 | 0.27 | 0.12 |
| 35 | 2.49 | Sn 92% | 0.24 | 0.93 | 0.79 | 0.65 |
| 36 | 2.54 | Sn 92% | 1.40 | 1.33 | 0.84 | 1.19 |
| 37 | 2.55 | Sn 90% | 0.75 | 1.11 | 1.00 | 0.95 |
| 38 | 2.59 | Sn 90% | 1.90 | 1.31 | 0.63 | 1.28 |
| 39 | 2.63 | Sn 91% | 1.00 | 0.96 | 1.17 | 1.04 |
| 40 | 2.68 | Sn 91% | 0.77 | 1.28 | 0.76 | 0.94 |
| 41 | 2.70 | Sn 93% | 1.41 | 2.43 | 0.71 | 1.52 |
| 42 | 2.72 | Sn 92% | 1.13 | 2.20 | 0.93 | 1.42 |
| 43 | 2.79 | Sn 90% | 0.84 | 1.06 | 1.35 | 1.08 |
| 44 | 2.83 | Sn 85% | 0.17 | 0.61 | 0.26 | 0.35 |
| 45 | 2.86 | Sn 86% | 0.66 | 1.41 | 0.60 | 0.89 |
| 46 | 2.89 | Sn 83% | 0.80 | 0.90 | 1.56 | 1.09 |
| 47 | 2.93 | Sn 85% | −0.23 | 0.61 | 0.00 | 0.13 |
| 48 | 2.98 | Sn 88% | 0.67 | 1.01 | 1.07 | 0.92 |
| 49 | 3.06 | Sn 90% | 0.65 | 1.38 | 0.70 | 0.91 |
| 50 | 3.09 | Sn 79% | −0.19 | 0.83 | 0.73 | 0.46 |
| 51 | 3.21 | Sn 90% | 0.78 | 2.16 | 1.58 | 1.51 |
| 52 | 3.29 | Sn 65% | −0.08 | 0.28 | 0.63 | 0.28 |
| 53 | 3.35 | Sn 77% | −0.38 | −0.03 | 0.22 | −0.07 |
| 54 | 3.36 | Sn 75% | 0.40 | 0.63 | 0.72 | 0.58 |
| 55 | 3.39 | Sn 72% | 0.48 | 0.67 | 0.79 | 0.65 |
| 56 | 3.54 | Sn 66% | −0.91 | 0.35 | −0.03 | −0.20 |
| 57 | 3.62 | Mn 46% | −0.05 | 0.54 | 0.58 | 0.35 |
| 58 | 3.77 | Sn 69% | 0.18 | 0.37 | 0.40 | 0.32 |
| 59 | 3.80 | Sn 56% | 0.27 | 0.16 | 0.42 | 0.28 |
| 60 | 3.92 | Sn 52% | 0.25 | −0.31 | 0.37 | 0.10 |
| 61 | 3.96 | Sn 79% | 0.16 | 0.31 | 0.34 | 0.27 |
| 62 | 3.98 | Sn 66% | 0.20 | −0.12 | 0.33 | 0.14 |
| 63 | 4.03 | Sn 62% | 0.13 | 0.01 | 0.23 | 0.12 |
| 64 | 4.07 | Sn 52% | 0.29 | 0.23 | 0.45 | 0.32 |
| 65 | 4.12 | Sn 48% | 0.18 | 0.35 | 0.23 | 0.25 |
| 66 | 4.21 | Sn 55% | 0.57 | 0.30 | 0.49 | 0.45 |
| 67 | 4.38 | Sn 46% | 0.18 | 0.28 | 0.39 | 0.28 |
| 68 | 4.43 | Sn 48% | −0.09 | 0.00 | 0.15 | 0.02 |
| 69 | 4.48 | Sn 56% | 0.31 | 0.23 | 0.43 | 0.32 |
| 70 | 4.56 | Sn 49% | −0.02 | 0.17 | 0.21 | 0.12 |
| 71 | 4.66 | Sn 86% | 0.27 | 0.19 | 1.43 | 0.63 |
| 72 | 4.77 | Mn 47% | −0.16 | 0.32 | 0.21 | 0.12 |
| 73 | 5.07 | Sn 77% | −0.01 | −0.07 | 1.06 | 0.33 |
| 74 | 5.10 | Mn 49% | −0.14 | −0.20 | 0.43 | 0.03 |
| 75 | 5.23 | Sn 86% | 0.15 | 0.35 | 0.92 | 0.47 |
| 76 | 5.30 | Sn 89% | 0.36 | 0.25 | 1.15 | 0.59 |
| 77 | 5.36 | Sn 92% | 0.23 | 0.36 | 1.21 | 0.60 |
| 78 | 5.52 | Sn 83% | 0.37 | 0.40 | 1.84 | 0.87 |
| 79 | 5.68 | Sn 53% | −0.25 | 0.15 | 0.50 | 0.13 |
| 80 | 6.03 | Sn 77% | 0.51 | 0.39 | 0.69 | 0.53 |
| 81 | 6.21 | Sn 69% | 0.70 | 0.34 | 0.52 | 0.52 |
| 82 | 6.33 | Sn 69% | 0.67 | 0.29 | 0.49 | 0.48 |
| 83 | 6.54 | Sn 55% | 0.74 | 0.42 | 0.45 | 0.54 |
| 84 | 6.68 | Sn 66% | 0.70 | 0.25 | 0.41 | 0.46 |
| 85 | 6.72 | Sn 66% | 0.69 | 0.45 | 0.47 | 0.54 |
| 86 | 6.78 | Sn 57% | 0.82 | 0.39 | 0.44 | 0.55 |
| 87 | 6.90 | Sn 58% | 0.51 | 0.68 | 0.52 | 0.57 |
| 88 | 7.21 | Mn 56% | 0.20 | 0.39 | 0.40 | 0.33 |
| 89 | 7.43 | Mn 59% | 0.40 | 0.63 | 0.50 | 0.51 |
| 90 | 7.50 | Sn 49% | 0.00 | 0.39 | 0.41 | 0.26 |
| 91 | 9.26 | N 72% | 0.35 | 1.19 | 0.56 | 0.70 |
| 92 | 10.40 | N 68% | 0.16 | 0.71 | 1.11 | 0.66 |
| 93 | 10.42 | N 80% | 0.68 | 0.49 | 0.75 | 0.64 |
| 94 | 10.96 | N 79% | 1.27 | 1.10 | 0.98 | 1.12 |
| 95 | 11.17 | N 78% | 0.94 | 0.71 | 0.67 | 0.77 |
| 96 | 11.42 | N 78% | 1.23 | 1.03 | 0.86 | 1.04 |
| 97 | 12.05 | N 89% | 1.22 | 0.71 | −0.42 | 0.50 |
| 98 | 12.17 | N 89% | 1.30 | 0.82 | −0.25 | 0.62 |
| 99 | 12.47 | N 86% | 1.39 | 0.90 | 0.48 | 0.92 |
| 100 | 12.58 | N 82% | 0.85 | 0.91 | 0.20 | 0.65 |
| 101 | 12.88 | N 89% | 1.25 | 0.93 | 0.28 | 0.82 |
| 102 | 13.05 | N 92% | 1.40 | 0.87 | 0.35 | 0.87 |
| 103 | 13.25 | N 84% | 1.25 | 0.90 | 0.55 | 0.90 |
| 104 | 13.40 | N 89% | 1.15 | 1.08 | 0.36 | 0.86 |
| 105 | 13.49 | N 85% | 1.51 | 0.91 | 0.39 | 0.93 |
| 106 | 13.57 | N 87% | 1.31 | 1.32 | 0.42 | 1.02 |
| 107 | 13.94 | N 89% | 1.16 | 1.06 | 0.25 | 0.82 |
| 108 | 13.98 | N 90% | 1.27 | 1.14 | 0.08 | 0.83 |
| 109 | 14.07 | N 92% | 1.33 | 1.12 | 0.33 | 0.93 |
| 110 | 14.12 | N 90% | 1.00 | 1.17 | 0.20 | 0.79 |
| 111 | 14.19 | N 84% | 1.43 | 1.24 | 0.62 | 1.10 |
| 112 | 14.38 | N 86% | 1.42 | 0.87 | 0.36 | 0.88 |
| 113 | 14.40 | N 94% | 1.29 | 1.13 | 0.39 | 0.94 |
| 114 | 14.48 | N 85% | 1.41 | 0.86 | 0.51 | 0.93 |
| 115 | 14.53 | N 91% | 1.33 | 1.26 | 0.38 | 0.99 |
| 116 | 14.57 | N 84% | 1.39 | 1.32 | 0.59 | 1.10 |
| 117 | 14.75 | N 93% | 1.05 | 1.20 | 0.50 | 0.92 |
| 118 | 14.77 | N 89% | 1.26 | 1.03 | 0.43 | 0.91 |
| 119 | 14.98 | N 94% | 1.35 | 0.97 | 0.38 | 0.90 |
| 120 | 14.98 | N 84% | 1.35 | 0.97 | 0.38 | 0.90 |
| 121 | 15.08 | N 91% | 1.22 | 0.85 | 0.44 | 0.84 |
| 122 | 15.25 | N 95% | 1.20 | 0.99 | 0.44 | 0.88 |
| 123 | 15.48 | N 86% | 0.96 | 1.19 | 0.74 | 0.96 |
| 124 | 15.51 | N 94% | 0.96 | 1.26 | 0.45 | 0.89 |
| 125 | 15.82 | N 90% | 1.24 | 1.00 | 0.41 | 0.88 |
| 126 | 15.88 | N 93% | 1.16 | 1.03 | 0.47 | 0.89 |
| 127 | 16.05 | N 95% | 1.19 | 1.18 | 0.46 | 0.95 |
| 128 | 16.19 | N 93% | 1.05 | 1.20 | 0.45 | 0.90 |
| 129 | 16.22 | N 95% | 1.03 | 1.23 | 0.30 | 0.86 |
| 130 | 16.30 | N 89% | 1.09 | 1.27 | 0.40 | 0.92 |
| 131 | 16.66 | N 94% | 1.02 | 1.11 | 0.45 | 0.86 |
| 132 | 16.74 | N 93% | 0.84 | 1.01 | 0.53 | 0.79 |
| 133 | 16.91 | N 93% | 0.87 | 1.19 | 0.50 | 0.85 |
| 134 | 16.95 | N 87% | 0.90 | 0.78 | 0.43 | 0.70 |
| 135 | 17.27 | N 95% | 0.84 | 1.12 | 0.52 | 0.83 |
| 136 | 17.52 | N 95% | 0.38 | 0.67 | 0.68 | 0.58 |
| 137 | 17.72 | N 95% | 0.64 | 0.64 | 0.69 | 0.66 |
| 138 | 18.13 | N 94% | 0.60 | 0.65 | 0.57 | 0.61 |
| 139 | 18.87 | N 91% | 0.54 | 0.62 | 0.48 | 0.55 |
| 140 | 19.00 | N 93% | 0.83 | 0.92 | 0.55 | 0.76 |
| 141 | 19.06 | N 92% | 0.45 | 0.69 | 0.37 | 0.50 |
| 142 | 19.30 | N 94% | 0.50 | 0.61 | 0.45 | 0.52 |
| 143 | 20.02 | N 97% | 0.70 | 0.81 | 0.46 | 0.66 |
| 144 | 20.30 | N 97% | 0.79 | 0.90 | 0.56 | 0.75 |
| 145 | 21.44 | H 90% | −0.45 | −0.96 | −0.02 | −0.48 |
| 146 | 22.62 | H 94% | −0.47 | −0.15 | 0.15 | −0.15 |
| 147 | 23.31 | H 92% | 0.11 | −0.33 | −0.31 | −0.18 |
| 148 | 23.47 | H 92% | −0.65 | 0.13 | 0.17 | −0.12 |
| 149 | 24.42 | H 92% | −0.40 | 0.00 | 0.09 | −0.10 |
| 150 | 24.63 | H 93% | −0.47 | −0.07 | 0.29 | −0.08 |
| 151 | 24.73 | H 93% | 0.09 | −0.17 | −0.01 | −0.03 |
| 152 | 25.85 | H 90% | −0.16 | 0.09 | −0.08 | −0.05 |
| 153 | 26.27 | H 90% | 0.16 | 0.17 | −0.34 | 0.00 |
| 154 | 27.07 | H 90% | −0.44 | −0.32 | −0.05 | −0.27 |
| 155 | 29.45 | H 93% | 0.40 | −0.10 | −0.07 | 0.07 |
| 156 | 30.75 | H 94% | 0.22 | 0.11 | 0.10 | 0.14 |
| 157 | 98.82 | H 93% | 0.00 | 0.00 | −0.10 | −0.03 |
| 158 | 99.45 | H 93% | 0.05 | 0.02 | −0.02 | 0.02 |
| 159 | 99.47 | H 93% | 0.06 | 0.04 | −0.03 | 0.02 |
| 160 | 99.56 | H 94% | 0.06 | 0.12 | −0.06 | 0.04 |
| 161 | 100.28 | H 93% | 0.06 | 0.06 | 0.00 | 0.04 |
| 162 | 100.52 | H 93% | 0.08 | 0.08 | −0.02 | 0.05 |

Over the whole mesh, with the branches numbered by frequency at each wave vector:

| Branch | Range (THz) | Mean γ | Its standard deviation | Heat capacity at 300 K (k) | Mostly |
| --- | --- | --- | --- | --- | --- |
| 1 | 1.38i to 0.93 | 2.66 | 6.61 | 0.649 | Sn 96% |
| 2 | 0.65i to 0.99 | 3.10 | 5.51 | 0.874 | Sn 94% |
| 3 | 0.43 to 1.10 | 1.57 | 1.66 | 0.998 | Sn 93% |
| 4 | 0.64 to 1.20 | 1.19 | 0.90 | 0.998 | Sn 91% |
| 5 | 0.77 to 1.28 | 0.89 | 0.40 | 0.997 | Sn 92% |
| 6 | 0.83 to 1.36 | 0.96 | 0.49 | 0.997 | Sn 91% |
| 7 | 0.89 to 1.42 | 0.94 | 0.48 | 0.997 | Sn 89% |
| 8 | 0.96 to 1.46 | 1.07 | 0.52 | 0.996 | Sn 91% |
| 9 | 1.21 to 1.50 | 0.86 | 0.42 | 0.996 | Sn 90% |
| 10 | 1.27 to 1.61 | 0.91 | 0.44 | 0.995 | Sn 90% |
| 11 | 1.31 to 1.65 | 0.90 | 0.42 | 0.995 | Sn 88% |
| 12 | 1.40 to 1.72 | 0.89 | 0.27 | 0.995 | Sn 89% |
| 13 | 1.44 to 1.77 | 0.90 | 0.36 | 0.994 | Sn 89% |
| 14 | 1.49 to 1.82 | 0.91 | 0.35 | 0.994 | Sn 89% |
| 15 | 1.56 to 1.89 | 1.00 | 0.33 | 0.994 | Sn 89% |
| 16 | 1.60 to 1.96 | 0.90 | 0.30 | 0.993 | Sn 89% |
| 17 | 1.63 to 2.01 | 0.93 | 0.31 | 0.993 | Sn 88% |
| 18 | 1.67 to 2.09 | 1.02 | 0.43 | 0.992 | Sn 87% |
| 19 | 1.73 to 2.13 | 0.93 | 0.29 | 0.992 | Sn 88% |
| 20 | 1.79 to 2.16 | 0.91 | 0.35 | 0.992 | Sn 89% |
| 21 | 1.86 to 2.21 | 1.01 | 0.31 | 0.991 | Sn 90% |
| 22 | 1.93 to 2.22 | 0.95 | 0.30 | 0.991 | Sn 90% |
| 23 | 1.98 to 2.25 | 0.97 | 0.39 | 0.991 | Sn 90% |
| 24 | 2.05 to 2.30 | 0.90 | 0.33 | 0.990 | Sn 89% |
| 25 | 2.09 to 2.33 | 0.87 | 0.27 | 0.990 | Sn 89% |
| 26 | 2.11 to 2.35 | 0.83 | 0.24 | 0.989 | Sn 89% |
| 27 | 2.17 to 2.38 | 0.87 | 0.27 | 0.989 | Sn 89% |
| 28 | 2.20 to 2.43 | 0.93 | 0.26 | 0.989 | Sn 91% |
| 29 | 2.24 to 2.45 | 0.85 | 0.27 | 0.988 | Sn 90% |
| 30 | 2.28 to 2.49 | 0.90 | 0.32 | 0.988 | Sn 91% |
| 31 | 2.31 to 2.51 | 0.97 | 0.32 | 0.987 | Sn 91% |
| 32 | 2.37 to 2.55 | 0.88 | 0.31 | 0.987 | Sn 90% |
| 33 | 2.40 to 2.58 | 0.93 | 0.33 | 0.987 | Sn 90% |
| 34 | 2.43 to 2.63 | 0.97 | 0.32 | 0.986 | Sn 90% |
| 35 | 2.51 to 2.65 | 0.95 | 0.25 | 0.986 | Sn 90% |
| 36 | 2.54 to 2.69 | 0.97 | 0.23 | 0.985 | Sn 91% |
| 37 | 2.56 to 2.72 | 0.97 | 0.21 | 0.985 | Sn 90% |
| 38 | 2.60 to 2.76 | 1.00 | 0.24 | 0.985 | Sn 89% |
| 39 | 2.63 to 2.79 | 1.04 | 0.25 | 0.984 | Sn 90% |
| 40 | 2.67 to 2.83 | 1.07 | 0.25 | 0.984 | Sn 90% |
| 41 | 2.70 to 2.91 | 1.06 | 0.26 | 0.983 | Sn 90% |
| 42 | 2.72 to 2.93 | 1.08 | 0.28 | 0.983 | Sn 89% |
| 43 | 2.77 to 2.98 | 1.01 | 0.26 | 0.983 | Sn 89% |
| 44 | 2.82 to 3.02 | 0.90 | 0.21 | 0.982 | Sn 87% |
| 45 | 2.85 to 3.06 | 0.86 | 0.25 | 0.982 | Sn 87% |
| 46 | 2.88 to 3.12 | 0.76 | 0.22 | 0.981 | Sn 84% |
| 47 | 2.93 to 3.16 | 0.62 | 0.22 | 0.980 | Sn 83% |
| 48 | 2.98 to 3.23 | 0.65 | 0.15 | 0.980 | Sn 80% |
| 49 | 3.03 to 3.31 | 0.60 | 0.15 | 0.979 | Sn 80% |
| 50 | 3.07 to 3.41 | 0.60 | 0.27 | 0.978 | Sn 80% |
| 51 | 3.11 to 3.48 | 0.53 | 0.34 | 0.978 | Sn 78% |
| 52 | 3.17 to 3.54 | 0.41 | 0.35 | 0.977 | Sn 75% |
| 53 | 3.26 to 3.59 | 0.31 | 0.17 | 0.976 | Sn 74% |
| 54 | 3.35 to 3.63 | 0.29 | 0.14 | 0.974 | Sn 71% |
| 55 | 3.41 to 3.69 | 0.38 | 0.21 | 0.973 | Sn 70% |
| 56 | 3.51 to 3.76 | 0.28 | 0.22 | 0.972 | Sn 67% |
| 57 | 3.56 to 3.83 | 0.23 | 0.13 | 0.971 | Sn 65% |
| 58 | 3.64 to 3.87 | 0.27 | 0.08 | 0.970 | Sn 66% |
| 59 | 3.73 to 3.91 | 0.24 | 0.09 | 0.969 | Sn 61% |
| 60 | 3.76 to 4.00 | 0.23 | 0.09 | 0.968 | Sn 62% |
| 61 | 3.80 to 4.05 | 0.24 | 0.08 | 0.967 | Sn 64% |
| 62 | 3.88 to 4.09 | 0.23 | 0.08 | 0.967 | Sn 62% |
| 63 | 3.93 to 4.17 | 0.23 | 0.09 | 0.966 | Sn 63% |
| 64 | 4.00 to 4.25 | 0.27 | 0.11 | 0.965 | Sn 59% |
| 65 | 4.04 to 4.43 | 0.34 | 0.09 | 0.963 | Sn 58% |
| 66 | 4.09 to 4.51 | 0.38 | 0.10 | 0.962 | Sn 57% |
| 67 | 4.15 to 4.55 | 0.33 | 0.14 | 0.960 | Sn 52% |
| 68 | 4.35 to 4.67 | 0.32 | 0.11 | 0.958 | Sn 52% |
| 69 | 4.42 to 4.80 | 0.39 | 0.13 | 0.956 | Sn 62% |
| 70 | 4.50 to 4.93 | 0.39 | 0.11 | 0.954 | Sn 64% |
| 71 | 4.58 to 5.00 | 0.33 | 0.13 | 0.952 | Sn 56% |
| 72 | 4.74 to 5.06 | 0.25 | 0.10 | 0.951 | Mn 50% |
| 73 | 4.83 to 5.12 | 0.38 | 0.10 | 0.948 | Sn 56% |
| 74 | 5.01 to 5.15 | 0.26 | 0.12 | 0.946 | Sn 56% |
| 75 | 5.13 to 5.26 | 0.30 | 0.16 | 0.945 | Sn 63% |
| 76 | 5.18 to 5.40 | 0.40 | 0.11 | 0.942 | Sn 78% |
| 77 | 5.35 to 5.47 | 0.52 | 0.09 | 0.940 | Sn 84% |
| 78 | 5.39 to 5.52 | 0.63 | 0.15 | 0.938 | Sn 71% |
| 79 | 5.50 to 5.68 | 0.49 | 0.24 | 0.936 | Sn 67% |
| 80 | 5.57 to 6.02 | 0.40 | 0.13 | 0.932 | Sn 63% |
| 81 | 5.86 to 6.23 | 0.51 | 0.04 | 0.925 | Sn 73% |
| 82 | 6.02 to 6.41 | 0.54 | 0.06 | 0.920 | Sn 68% |
| 83 | 6.26 to 6.52 | 0.58 | 0.05 | 0.917 | Sn 62% |
| 84 | 6.33 to 6.66 | 0.59 | 0.03 | 0.915 | Sn 66% |
| 85 | 6.48 to 6.82 | 0.56 | 0.04 | 0.911 | Sn 64% |
| 86 | 6.66 to 6.91 | 0.56 | 0.04 | 0.908 | Sn 61% |
| 87 | 6.72 to 7.06 | 0.51 | 0.10 | 0.905 | Sn 51% |
| 88 | 6.91 to 7.23 | 0.36 | 0.08 | 0.899 | Mn 56% |
| 89 | 7.02 to 7.45 | 0.34 | 0.08 | 0.895 | Mn 51% |
| 90 | 7.19 to 7.64 | 0.39 | 0.05 | 0.891 | Mn 52% |
| 91 | 8.98 to 9.26 | 0.70 | 0.01 | 0.840 | N 75% |
| 92 | 9.73 to 10.35 | 0.70 | 0.04 | 0.812 | N 78% |
| 93 | 10.39 to 10.52 | 0.73 | 0.03 | 0.796 | N 75% |
| 94 | 10.93 to 11.17 | 0.87 | 0.09 | 0.776 | N 78% |
| 95 | 11.18 to 11.64 | 0.85 | 0.07 | 0.763 | N 76% |
| 96 | 11.43 to 11.83 | 0.95 | 0.08 | 0.754 | N 80% |
| 97 | 11.92 to 12.07 | 0.60 | 0.08 | 0.741 | N 87% |
| 98 | 12.14 to 12.20 | 0.56 | 0.05 | 0.736 | N 89% |
| 99 | 12.27 to 12.47 | 0.63 | 0.10 | 0.729 | N 86% |
| 100 | 12.53 to 12.78 | 0.83 | 0.07 | 0.718 | N 85% |
| 101 | 12.85 to 12.90 | 0.86 | 0.02 | 0.711 | N 90% |
| 102 | 13.01 to 13.20 | 0.92 | 0.03 | 0.703 | N 91% |
| 103 | 13.15 to 13.37 | 0.92 | 0.04 | 0.696 | N 86% |
| 104 | 13.40 to 13.57 | 0.95 | 0.03 | 0.688 | N 89% |
| 105 | 13.49 to 13.74 | 0.90 | 0.03 | 0.682 | N 86% |
| 106 | 13.57 to 13.84 | 0.94 | 0.04 | 0.679 | N 89% |
| 107 | 13.89 to 13.96 | 0.89 | 0.06 | 0.672 | N 89% |
| 108 | 13.95 to 14.01 | 0.88 | 0.03 | 0.670 | N 88% |
| 109 | 14.00 to 14.10 | 0.86 | 0.04 | 0.667 | N 91% |
| 110 | 14.06 to 14.14 | 0.85 | 0.03 | 0.665 | N 91% |
| 111 | 14.13 to 14.24 | 0.92 | 0.08 | 0.663 | N 88% |
| 112 | 14.22 to 14.44 | 0.93 | 0.03 | 0.656 | N 91% |
| 113 | 14.38 to 14.50 | 0.92 | 0.05 | 0.652 | N 88% |
| 114 | 14.46 to 14.69 | 1.00 | 0.06 | 0.648 | N 89% |
| 115 | 14.52 to 14.74 | 0.97 | 0.04 | 0.646 | N 89% |
| 116 | 14.58 to 14.81 | 0.98 | 0.08 | 0.642 | N 87% |
| 117 | 14.73 to 14.91 | 0.94 | 0.05 | 0.639 | N 89% |
| 118 | 14.78 to 14.95 | 0.89 | 0.02 | 0.637 | N 91% |
| 119 | 14.93 to 15.10 | 0.95 | 0.03 | 0.632 | N 92% |
| 120 | 14.99 to 15.29 | 0.95 | 0.06 | 0.628 | N 86% |
| 121 | 15.09 to 15.33 | 0.86 | 0.04 | 0.624 | N 91% |
| 122 | 15.25 to 15.43 | 0.88 | 0.03 | 0.620 | N 93% |
| 123 | 15.42 to 15.55 | 0.95 | 0.04 | 0.614 | N 89% |
| 124 | 15.49 to 15.64 | 0.92 | 0.03 | 0.611 | N 91% |
| 125 | 15.70 to 15.87 | 0.93 | 0.03 | 0.603 | N 93% |
| 126 | 15.84 to 16.03 | 0.95 | 0.07 | 0.598 | N 89% |
| 127 | 15.98 to 16.17 | 0.92 | 0.02 | 0.592 | N 94% |
| 128 | 16.11 to 16.26 | 0.91 | 0.03 | 0.588 | N 92% |
| 129 | 16.15 to 16.31 | 0.90 | 0.04 | 0.587 | N 91% |
| 130 | 16.29 to 16.42 | 0.83 | 0.03 | 0.582 | N 92% |
| 131 | 16.65 to 16.76 | 0.85 | 0.02 | 0.570 | N 93% |
| 132 | 16.75 to 16.86 | 0.77 | 0.06 | 0.565 | N 91% |
| 133 | 16.88 to 16.93 | 0.78 | 0.06 | 0.562 | N 91% |
| 134 | 16.95 to 17.16 | 0.79 | 0.04 | 0.557 | N 92% |
| 135 | 17.17 to 17.27 | 0.82 | 0.01 | 0.550 | N 94% |
| 136 | 17.46 to 17.54 | 0.58 | 0.01 | 0.540 | N 95% |
| 137 | 17.70 to 17.77 | 0.66 | 0.01 | 0.532 | N 95% |
| 138 | 18.03 to 18.14 | 0.63 | 0.01 | 0.520 | N 95% |
| 139 | 18.87 to 18.96 | 0.63 | 0.04 | 0.491 | N 92% |
| 140 | 18.92 to 19.12 | 0.57 | 0.06 | 0.487 | N 92% |
| 141 | 19.06 to 19.23 | 0.56 | 0.03 | 0.482 | N 92% |
| 142 | 19.30 to 19.67 | 0.57 | 0.04 | 0.470 | N 94% |
| 143 | 19.87 to 20.02 | 0.65 | 0.01 | 0.455 | N 96% |
| 144 | 20.28 to 20.30 | 0.75 | 0.01 | 0.444 | N 97% |
| 145 | 21.44 to 21.50 | −0.51 | 0.01 | 0.406 | H 89% |
| 146 | 22.61 to 22.77 | −0.17 | 0.01 | 0.369 | H 94% |
| 147 | 23.11 to 23.33 | −0.19 | 0.01 | 0.354 | H 93% |
| 148 | 23.48 to 23.83 | −0.12 | 0.02 | 0.340 | H 91% |
| 149 | 24.36 to 24.44 | −0.10 | 0.02 | 0.320 | H 93% |
| 150 | 24.59 to 24.70 | −0.10 | 0.01 | 0.313 | H 92% |
| 151 | 24.73 to 25.06 | −0.08 | 0.03 | 0.307 | H 92% |
| 152 | 25.51 to 25.85 | −0.02 | 0.02 | 0.286 | H 90% |
| 153 | 26.24 to 26.28 | −0.01 | 0.01 | 0.272 | H 89% |
| 154 | 27.02 to 27.09 | −0.27 | 0.01 | 0.254 | H 90% |
| 155 | 29.42 to 29.48 | 0.07 | 0.01 | 0.203 | H 93% |
| 156 | 30.65 to 30.76 | 0.14 | 0.01 | 0.180 | H 94% |
| 157 | 98.81 to 98.82 | −0.04 | 0.00 | 0.000 | H 93% |
| 158 | 99.44 to 99.45 | 0.02 | 0.00 | 0.000 | H 93% |
| 159 | 99.46 to 99.47 | 0.02 | 0.00 | 0.000 | H 93% |
| 160 | 99.55 to 99.56 | 0.04 | 0.00 | 0.000 | H 94% |
| 161 | 100.28 to 100.28 | 0.04 | 0.00 | 0.000 | H 93% |
| 162 | 100.52 to 100.53 | 0.05 | 0.00 | 0.000 | H 93% |

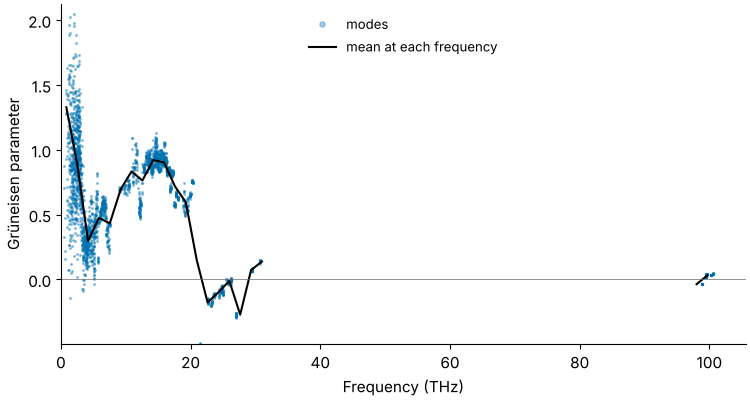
The volume Grüneisen parameters of 2,500 modes of ordering F2-1 picked at random from the mesh, of which 35 lie outside the plot. A positive one softens as the crystal swells. Modes with a negative one hold 3.0% of the heat capacity at 300 K.

#### Expansion to first order

Warming at a fixed cell builds up a thermal pressure, positive in compression, whose slope with temperature is Σ c·γᵢ/V over the modes, where c is a mode's heat capacity. Letting the cell yield turns that into α = S·Σ c·γ/V. At 300 K, Cv = 2.3085 k per atom and V = 17.629 Å³ per atom, so Cv/V = 1.8080 MPa/K.

| Direction | γ, weighted by heat capacity | Thermal pressure's slope (MPa/K) | α (10⁻⁶/K) |
| --- | --- | --- | --- |
| xx | 0.699 | 1.264 | 3.11 |
| yy | 0.951 | 1.719 | 11.02 |
| zz | 0.567 | 1.025 | 10.94 |
| yz | −0.009 | −0.016 | 0.50 |
| xz | −0.040 | −0.073 | −12.84 |
| xy | 0.200 | 0.361 | 12.13 |

The first three add up to a volume coefficient of 25.1×10⁻⁶/K, and the shears are engineering strains. The tensor's principal values are −2.7, 11.2, 16.5×10⁻⁶/K. Zero-point motion alone swells the static cell by 0.50% in volume. The heat capacity at constant pressure adds T·V·α·C·α, which is 0.0151 k per atom at 300 K.

| T (K) | γ = αBV/Cv | α along a (10⁻⁶/K) | along b | along c | α volume | Volume over the static one (%) | Cp (J/(K mol of atoms)) |
| --- | --- | --- | --- | --- | --- | --- | --- |
| 30 | 0.934 | −0.28 | 3.05 | 2.52 | 6.40 | 0.512 | 3.561 |
| 40 | 0.866 | −0.15 | 3.86 | 3.98 | 8.87 | 0.520 | 5.323 |
| 50 | 0.823 | −0.04 | 4.41 | 5.20 | 10.79 | 0.530 | 6.814 |
| 75 | 0.766 | 0.20 | 5.21 | 7.29 | 14.00 | 0.561 | 9.504 |
| 100 | 0.740 | 0.51 | 5.72 | 8.56 | 16.12 | 0.599 | 11.341 |
| 125 | 0.725 | 0.91 | 6.17 | 9.43 | 17.85 | 0.642 | 12.827 |
| 150 | 0.715 | 1.35 | 6.60 | 10.10 | 19.39 | 0.688 | 14.136 |
| 200 | 0.700 | 2.17 | 7.36 | 11.05 | 21.92 | 0.792 | 16.339 |
| 250 | 0.688 | 2.80 | 7.95 | 11.70 | 23.76 | 0.906 | 18.038 |
| 300 | 0.678 | 3.24 | 8.37 | 12.15 | 25.06 | 1.028 | 19.319 |
| 350 | 0.671 | 3.56 | 8.67 | 12.46 | 25.99 | 1.156 | 20.285 |
| 400 | 0.665 | 3.79 | 8.89 | 12.69 | 26.65 | 1.288 | 21.020 |
| 450 | 0.660 | 3.95 | 9.06 | 12.86 | 27.14 | 1.422 | 21.590 |
| 500 | 0.656 | 4.08 | 9.18 | 12.98 | 27.52 | 1.559 | 22.039 |
| 600 | 0.650 | 4.25 | 9.36 | 13.16 | 28.02 | 1.837 | 22.700 |
| 700 | 0.646 | 4.36 | 9.46 | 13.26 | 28.34 | 2.119 | 23.167 |
| 800 | 0.642 | 4.43 | 9.54 | 13.34 | 28.56 | 2.404 | 23.523 |
| 900 | 0.639 | 4.48 | 9.59 | 13.38 | 28.71 | 2.690 | 23.810 |
| 1000 | 0.637 | 4.52 | 9.63 | 13.42 | 28.82 | 2.978 | 24.053 |

Under 30 K the mesh is too coarse for the few modes that count.

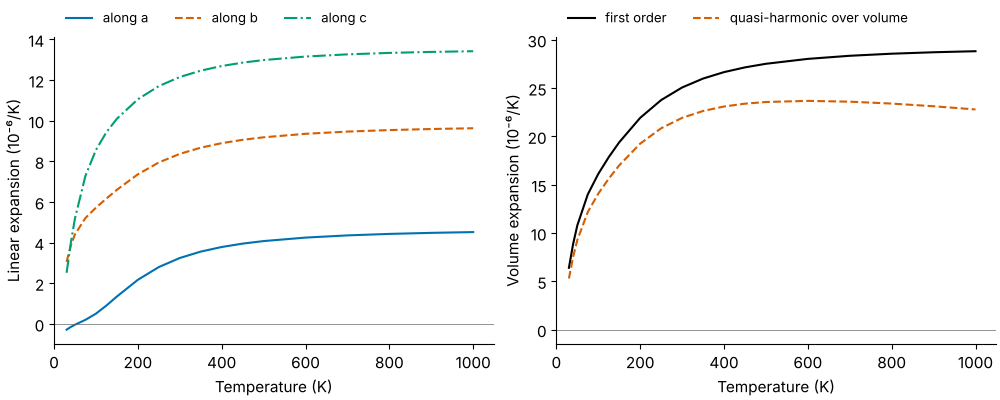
The coefficients of thermal expansion of ordering F2-1, along the conventional cell's axes to first order (left) and of its volume (right). The quasi-harmonic curve ends where its least free energy leaves the volumes in the fit, or at 1,000 K.

#### The quasi-harmonic approximation over volume

At each of these volumes the cell's shape and the atoms were relaxed in the static potential, and the phonons were calculated again. Energies are in meV per atom, the static one being measured from the static minimum.

| Change (%) | Volume (Å³/atom) | Static energy | Static pressure (GPa) | Lowest mode (THz) | Mean (THz) | Phonons' free energy at 0 K | 300 K | 600 K | 900 K | In the fit |
| --- | --- | --- | --- | --- | --- | --- | --- | --- | --- | --- |
| −3.5 | 17.012 | 3.68 | 2.014 | 1.18i | 12.606 | 78.21 | 33.29 | −75.17 | −219.48 | no |
| −2.0 | 17.276 | 1.15 | 1.076 | 1.28i | 12.532 | 77.75 | 32.56 | −76.35 | −221.13 | yes |
| −1.0 | 17.452 | 0.28 | 0.513 | 1.35i | 12.484 | 77.46 | 31.97 | −77.39 | −222.67 | yes |
| 0.0 | 17.629 | 0.00 | 0.000 | 1.38i | 12.439 | 77.18 | 31.49 | −78.20 | −223.81 | yes |
| 1.0 | 17.805 | 0.26 | −0.464 | 1.43i | 12.396 | 76.91 | 30.94 | −79.19 | −225.25 | yes |
| 2.0 | 17.981 | 0.99 | −0.864 | 1.46i | 12.358 | 76.68 | 30.43 | −80.12 | −226.63 | yes |
| 3.5 | 18.246 | 2.86 | −1.380 | 1.47i | 12.309 | 76.38 | 29.94 | −80.93 | −227.76 | yes |
| 5.0 | 18.510 | 5.41 | −1.729 | 1.52i | 12.270 | 76.14 | 29.33 | −82.05 | −229.42 | yes |
| 7.0 | 18.863 | 9.63 | −2.058 | 1.51i | 12.225 | 75.86 | 28.73 | −83.04 | −230.77 | no |
| 9.5 | 19.303 | 15.24 | −1.909 | 4.30i | 12.192 | 75.83 | 29.99 | −79.55 | −224.69 | no |

Modes that are imaginary or under 0.1 THz are left out of the sums, and take their entropy with them. So the fit uses the longest run of volumes round the static one in which a real lowest mode keeps a third of its frequency, the share that is left out changes by under 0.05%, the cell relaxed, and the results lie on smooth curves.

The static energy is fitted by a third-order Birch–Murnaghan curve, which gives the calculated pressures within 0.03 GPa, and the phonons' free energy by a parabola, which misses it at 300 K by at most 0.066 meV per atom. Their sum F is least at the equilibrium volume. There B = V·∂²F/∂V², α = (∂s/∂V)/B with s the entropy, and Cp = Cv + T·V·B·α².

| T (K) | Volume (Å³/atom) | B (GPa) | α volume (10⁻⁶/K) | The same to first order | Cp (J/(K mol of atoms)) |
| --- | --- | --- | --- | --- | --- |
| 0 | 17.7124 | 48.3 | 0.0 | 0.0 | 0.000 |
| 50 | 17.7158 | 48.2 | 9.3 | 10.8 | 6.834 |
| 75 | 17.7207 | 48.1 | 12.2 | 14.0 | 9.519 |
| 100 | 17.7266 | 48.0 | 14.1 | 16.1 | 11.353 |
| 125 | 17.7331 | 47.9 | 15.6 | 17.9 | 12.839 |
| 150 | 17.7405 | 47.7 | 17.0 | 19.4 | 14.146 |
| 200 | 17.7565 | 47.5 | 19.3 | 21.9 | 16.343 |
| 250 | 17.7744 | 47.2 | 20.8 | 23.8 | 18.030 |
| 300 | 17.7935 | 47.0 | 21.9 | 25.1 | 19.297 |
| 350 | 17.8133 | 46.7 | 22.6 | 26.0 | 20.247 |
| 400 | 17.8336 | 46.5 | 23.1 | 26.7 | 20.966 |
| 450 | 17.8543 | 46.3 | 23.4 | 27.1 | 21.519 |
| 500 | 17.8753 | 46.0 | 23.6 | 27.5 | 21.951 |
| 600 | 17.9178 | 45.6 | 23.7 | 28.0 | 22.577 |
| 700 | 17.9601 | 45.2 | 23.6 | 28.3 | 23.008 |
| 800 | 18.0024 | 44.9 | 23.4 | 28.6 | 23.325 |
| 900 | 18.0443 | 44.6 | 23.1 | 28.7 | 23.573 |
| 1000 | 18.0857 | 44.4 | 22.8 | 28.8 | 23.774 |

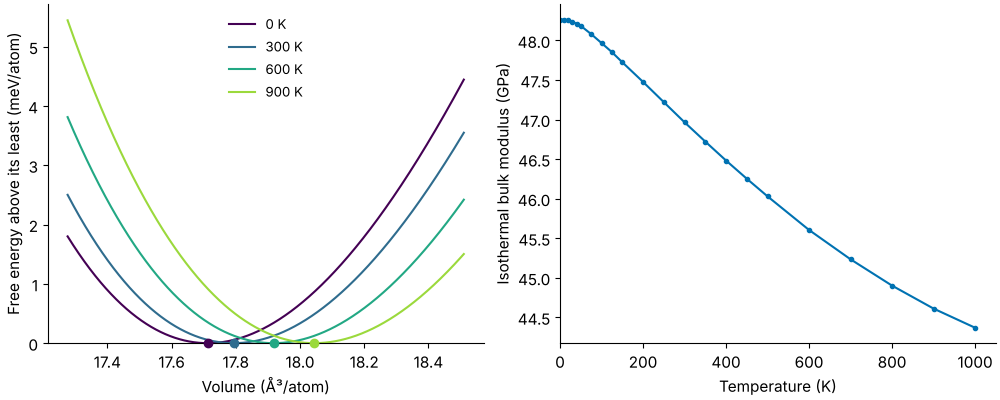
The fitted quasi-harmonic free energy of ordering F2-1 against volume, each curve measured from its own lowest value, with a dot on each minimum that lies inside the range (left). The bulk modulus is the curvature at the minimum (right).

#### Error bars

The first-order calculation was repeated with a supercell of 1026 atoms, a mesh of 8×6×2 and strains of ±1.0%. Its lowest mode is 1.34i THz. At 300 K the two runs give the following.

| Run | α along a (10⁻⁶/K) | along b | along c | α volume | γ = αBV/Cv | Static B (GPa) | Cp (J/(K mol of atoms)) | Entropy (J/(K mol of atoms)) |
| --- | --- | --- | --- | --- | --- | --- | --- | --- |
| Main | 3.24 | 8.37 | 12.15 | 25.06 | 0.68 | 48.93 | 19.32 | 27.35 |
| Repeated | 3.15 | 9.92 | 12.49 | 28.36 | 0.76 | 48.79 | 19.36 | 27.38 |

The fit over volume was repeated without an outer volume.

| Fit | B (GPa) | α volume (10⁻⁶/K) |
| --- | --- | --- |
| All volumes | 46.97 | 21.92 |
| Without the smallest | 47.65 | 21.47 |
| Without the largest | 48.24 | 20.83 |

| Value | Source | Arithmetic | Change |
| --- | --- | --- | --- |
| Volume expansion, first order (10⁻⁶/K) | supercell, mesh and strain | 28.36 − 25.06 | 3.30 |
| Volume expansion, first order (10⁻⁶/K) | the two theories | 21.92 − 25.06 | −3.14 |
| Volume expansion, quasi-harmonic over volume (10⁻⁶/K) | the two theories | 25.06 − 21.92 | 3.14 |
| Volume expansion, quasi-harmonic over volume (10⁻⁶/K) | the fit's range | 20.83 − 21.92 | −1.09 |
| Grüneisen parameter, αBV/Cv | supercell, mesh and strain | 0.76 − 0.68 | 0.08 |
| Grüneisen parameter, αBV/Cv | the two theories | −3.14 × 0.0271, which is BV/Cv in 10⁶ K | −0.09 |
| Cp (J/(K mol of atoms)) | supercell, mesh and strain | 19.36 − 19.32 | 0.04 |
| Cp (J/(K mol of atoms)) | the expansion's bar | 2 × 4.56/30.46 × 0.13, which is Cp − Cv; 30.46 is the sum of the principal expansions without their signs | 0.04 |
| Vibrational entropy (J/(K mol of atoms)) | supercell, mesh and strain | 27.38 − 27.35 | 0.03 |
| Static bulk modulus (GPa) | supercell, mesh and strain | 48.79 − 48.93 | −0.14 |
| Bulk modulus, quasi-harmonic over volume (GPa) | the fit's range | 48.24 − 46.97 | 1.27 |

A value's bar is the root of the sum of the squares of its changes, and at least one in the last place that is printed.

### Ordering F2-8

The ordering (P1, 54 atoms) was taken from DFT and relaxed again in the learned potential, since phonons need a structure at rest in the forces that are used. Its volume went from 17.837 to 17.636 Å³ per atom, a change of −1.1%, and the furthest that an atom moved within the cell was 0.132 Å. The conventional cell is then a = 6.783, b = 8.813 and c = 16.584 Å, with α = 98.0°, β = 96.5° and γ = 101.3°.

The force constants come from moving each of the 54 atoms of the primitive cell by ±0.02 Å along three axes, in a supercell of 2268 atoms whose shortest repeat is 36.0 Å. On a mesh of 10×8×4 wave vectors, which avoids Γ, the frequencies reach 100.66 THz and average 12.43 THz. As interpolated, the lowest is imaginary, at 1.33i THz, and the 0.23% of the modes that are imaginary or under 0.1 THz are left out of every sum.

The softest interpolated modes were calculated again in supercells that hold their wave vectors, which are given in the conventional cell's reciprocal axes.

| q | Atoms in the supercell | Lowest mode as interpolated (THz) | Calculated directly (THz) |
| --- | --- | --- | --- |
| (−2/5, −1/10, 1/10) | 540 | 1.34i | 1.34i |
| (1/2, 0, 0) | 108 | 1.33i | 1.33i |
| (1/3, 1/6, −1/3) | 324 | 1.35i | 1.34i |

The mesh's modes are spread as follows, per atom of the crystal. Each mode is divided among the elements by their shares of its kinetic energy.

| Frequency (THz) | All | H | N | Mn | Sn |
| --- | --- | --- | --- | --- | --- |
| 0.00 to 3.36 | 0.9541 | 0.0020 | 0.0366 | 0.0695 | 0.8459 |
| 3.36 to 6.71 | 0.6157 | 0.0017 | 0.0440 | 0.1809 | 0.3891 |
| 6.71 to 10.07 | 0.1213 | 0.0018 | 0.0271 | 0.0472 | 0.0451 |
| 10.07 to 13.42 | 0.2144 | 0.0088 | 0.1798 | 0.0112 | 0.0145 |
| 13.42 to 16.78 | 0.5162 | 0.0096 | 0.4650 | 0.0226 | 0.0190 |
| 16.78 to 20.13 | 0.2384 | 0.0016 | 0.2227 | 0.0016 | 0.0126 |
| 20.13 to 23.49 | 0.0556 | 0.0511 | 0.0043 | 0.0001 | 0.0000 |
| 23.49 to 26.85 | 0.1111 | 0.1016 | 0.0091 | 0.0001 | 0.0003 |
| 26.85 to 30.20 | 0.0370 | 0.0338 | 0.0032 | 0.0000 | 0.0001 |
| 30.20 to 33.56 | 0.0185 | 0.0175 | 0.0010 | 0.0000 | 0.0001 |
| 97.32 to 100.67 | 0.1111 | 0.1039 | 0.0072 | 0.0000 | 0.0000 |

#### Heat capacity and entropy

With x = hν/kT, a mode adds k·x²eˣ/(eˣ − 1)² to the heat capacity, k[x/(eˣ − 1) − ln(1 − e⁻ˣ)] to the entropy, and hν/2 + kT ln(1 − e⁻ˣ) to the free energy. These are averaged over the mesh, and given per atom. The mean square frequency is 500.87 THz², which corresponds to a Debye temperature of (h/k)·√(5⟨ν²⟩/3) = 1387 K.

| T (K) | Free energy (meV) | Energy (meV) | Entropy (k) | Cv (k) | Cv (J/(g K)) |
| --- | --- | --- | --- | --- | --- |
| 0 | 77.13 | 77.13 | 0.0000 | 0.0000 | 0.0000 |
| 30 | 76.96 | 77.51 | 0.2112 | 0.4335 | 0.0566 |
| 40 | 76.71 | 77.97 | 0.3656 | 0.6451 | 0.0843 |
| 50 | 76.33 | 78.61 | 0.5294 | 0.8239 | 0.1076 |
| 75 | 74.75 | 80.76 | 0.9293 | 1.1458 | 0.1497 |
| 100 | 72.35 | 83.47 | 1.2905 | 1.3653 | 0.1784 |
| 125 | 69.22 | 86.61 | 1.6147 | 1.5427 | 0.2015 |
| 150 | 65.42 | 90.11 | 1.9101 | 1.6985 | 0.2219 |
| 200 | 56.03 | 98.01 | 2.4361 | 1.9602 | 0.2561 |
| 250 | 44.52 | 106.91 | 2.8961 | 2.1608 | 0.2823 |
| 300 | 31.14 | 116.56 | 3.3040 | 2.3111 | 0.3019 |
| 350 | 16.11 | 126.77 | 3.6691 | 2.4234 | 0.3166 |
| 400 | −0.42 | 137.40 | 3.9985 | 2.5081 | 0.3277 |
| 450 | −18.31 | 148.35 | 4.2978 | 2.5729 | 0.3361 |
| 500 | −37.42 | 159.55 | 4.5716 | 2.6233 | 0.3427 |
| 600 | −78.96 | 182.49 | 5.0567 | 2.6956 | 0.3521 |
| 700 | −124.38 | 205.94 | 5.4762 | 2.7447 | 0.3586 |
| 800 | −173.20 | 229.76 | 5.8451 | 2.7805 | 0.3632 |
| 900 | −225.01 | 253.84 | 6.1743 | 2.8082 | 0.3669 |
| 1000 | −279.52 | 278.14 | 6.4713 | 2.8305 | 0.3698 |

#### Stiffness

The cell was strained by ±0.6% in each of the six Voigt directions, with shears as engineering strains, and its atoms were relaxed each time. x, y and z are the Cartesian axes in which the conventional cell's unit vectors are a = (1.000, 0.004, 0.000), b = (−0.200, 0.980, 0.004), c = (−0.113, −0.169, 0.979). Stresses are in GPa, and positive in tension.

| Strain | xx | yy | zz | yz | xz | xy | Energy (meV/atom) | Largest shift (Å) |
| --- | --- | --- | --- | --- | --- | --- | --- | --- |
| +xx | 0.738 | 0.344 | 0.109 | 0.009 | 0.000 | −0.003 | 0.246 | 0.017 |
| −xx | −0.757 | −0.348 | −0.115 | −0.009 | −0.001 | 0.002 | 0.250 | 0.017 |
| +yy | 0.342 | 0.719 | 0.100 | −0.006 | −0.002 | −0.013 | 0.240 | 0.029 |
| −yy | −0.353 | −0.733 | −0.104 | 0.006 | 0.000 | 0.012 | 0.241 | 0.029 |
| +zz | 0.107 | 0.097 | 0.384 | 0.005 | 0.001 | −0.006 | 0.130 | 0.034 |
| −zz | −0.115 | −0.105 | −0.423 | −0.003 | −0.010 | 0.005 | 0.139 | 0.034 |
| +yz | 0.009 | −0.005 | 0.003 | 0.049 | 0.003 | 0.005 | 0.017 | 0.024 |
| −yz | −0.010 | 0.007 | −0.007 | −0.050 | −0.004 | −0.006 | 0.018 | 0.025 |
| +xz | 0.003 | 0.001 | 0.007 | 0.005 | 0.032 | 0.010 | 0.013 | 0.042 |
| −xz | −0.001 | 0.001 | −0.006 | −0.005 | −0.041 | −0.011 | 0.014 | 0.038 |
| +xy | −0.002 | −0.014 | −0.006 | 0.005 | 0.011 | 0.200 | 0.067 | 0.020 |
| −xy | 0.004 | 0.009 | 0.006 | −0.006 | −0.012 | −0.201 | 0.068 | 0.019 |

Each column of the stiffness is the difference between two such stresses over 0.012. So C₁₁ = (0.738 − (−0.757))/0.012 = 124.6 GPa. Making the matrix symmetric and giving it the relaxed structure's symmetry changes no entry by more than 0.2 GPa.

| C (GPa) | xx | yy | zz | yz | xz | xy |
| --- | --- | --- | --- | --- | --- | --- |
| xx | 124.6 | 57.8 | 18.6 | 1.5 | 0.2 | −0.4 |
| yy | 57.8 | 121.0 | 16.9 | −1.0 | −0.1 | −2.0 |
| zz | 18.6 | 16.9 | 67.3 | 0.7 | 1.0 | −1.0 |
| yz | 1.5 | −1.0 | 0.7 | 8.2 | 0.7 | 0.9 |
| xz | 0.2 | −0.1 | 1.0 | 0.7 | 6.1 | 1.8 |
| xy | −0.4 | −2.0 | −1.0 | 0.9 | 1.8 | 33.4 |

Its least eigenvalue is 5.8 GPa, so it resists every strain. Its inverse is the compliance S, and one over the sum of S's upper left nine entries is the static bulk modulus under even pressure, 47.0 GPa.

#### Grüneisen parameters

The force constants were calculated again in each of the twelve strained cells. A mode with eigenvector e and angular frequency ω then has γᵢ = −⟨e|∂D/∂εᵢ|e⟩/(2ω²) = −∂ln ω/∂εᵢ, where D is the dynamical matrix, and its volume parameter is the mean of γ along x, y and z. The optical modes at Γ are these. Modes within 0.005 THz share their mean. No separate long-range electric term is added to the phonons, so the splitting of longitudinal from transverse optical modes is missing at Γ and rough near it.

| Mode | THz | Mostly | γ xx | γ yy | γ zz | γ volume |
| --- | --- | --- | --- | --- | --- | --- |
| 4 | 0.59 | Sn 73% | −0.67 | −0.82 | 3.33 | 0.61 |
| 5 | 0.69 | Sn 79% | −0.19 | 1.33 | 5.33 | 2.16 |
| 6 | 0.76 | Sn 95% | −0.36 | 0.54 | −0.47 | −0.10 |
| 7 | 0.87 | Sn 91% | −0.36 | 2.18 | 1.24 | 1.02 |
| 8 | 1.11 | Sn 99% | 1.76 | 5.85 | 1.29 | 2.97 |
| 9 | 1.16 | Sn 97% | 1.24 | 3.12 | 0.47 | 1.61 |
| 10 | 1.22 | Sn 98% | 1.31 | 1.43 | −0.65 | 0.70 |
| 11 | 1.28 | Sn 96% | 0.52 | 3.49 | 1.28 | 1.77 |
| 12 | 1.39 | Sn 97% | −0.55 | 2.92 | −0.30 | 0.69 |
| 13 | 1.46 | Sn 92% | 0.06 | 0.64 | 0.31 | 0.34 |
| 14 | 1.46 | Sn 91% | −0.50 | 0.11 | −0.06 | −0.15 |
| 15 | 1.59 | Sn 91% | 0.68 | 3.51 | 0.93 | 1.71 |
| 16 | 1.61 | Sn 90% | 0.53 | 2.21 | 0.82 | 1.19 |
| 17 | 1.65 | Sn 86% | −0.22 | 2.17 | 0.43 | 0.80 |
| 18 | 1.73 | Sn 64% | 0.56 | 0.98 | 2.29 | 1.28 |
| 19 | 1.80 | Sn 92% | 1.29 | 0.16 | 0.36 | 0.60 |
| 20 | 1.84 | Sn 96% | 1.83 | 3.96 | 0.57 | 2.12 |
| 21 | 1.88 | Sn 89% | 1.18 | 1.66 | 1.14 | 1.33 |
| 22 | 1.95 | Sn 93% | 0.95 | 2.48 | −0.14 | 1.09 |
| 23 | 2.05 | Sn 84% | −0.06 | 0.42 | 0.42 | 0.26 |
| 24 | 2.08 | Sn 89% | 2.04 | 3.39 | 1.60 | 2.35 |
| 25 | 2.14 | Sn 83% | 0.27 | 1.11 | 1.18 | 0.85 |
| 26 | 2.15 | Sn 87% | 0.27 | 1.11 | 1.18 | 0.85 |
| 27 | 2.19 | Sn 93% | 1.20 | 1.42 | 0.67 | 1.10 |
| 28 | 2.23 | Sn 90% | 0.57 | 0.95 | 1.71 | 1.08 |
| 29 | 2.27 | Sn 89% | 0.47 | 1.14 | 0.66 | 0.76 |
| 30 | 2.31 | Sn 93% | 1.43 | 2.58 | 0.64 | 1.55 |
| 31 | 2.32 | Sn 89% | 0.12 | 0.95 | 0.73 | 0.60 |
| 32 | 2.35 | Sn 92% | 1.33 | 2.24 | 1.16 | 1.58 |
| 33 | 2.40 | Sn 83% | −0.04 | 0.51 | 0.39 | 0.29 |
| 34 | 2.42 | Sn 95% | 1.16 | 2.86 | 1.04 | 1.68 |
| 35 | 2.44 | Sn 92% | 0.69 | 1.73 | 0.85 | 1.09 |
| 36 | 2.51 | Sn 80% | −0.16 | 0.20 | 0.54 | 0.20 |
| 37 | 2.57 | Sn 87% | 0.65 | 1.39 | 0.86 | 0.96 |
| 38 | 2.59 | Sn 89% | 0.27 | 0.47 | 1.23 | 0.66 |
| 39 | 2.62 | Sn 94% | 1.55 | 2.81 | 0.71 | 1.69 |
| 40 | 2.65 | Sn 86% | 0.98 | 2.44 | 1.23 | 1.55 |
| 41 | 2.67 | Sn 88% | 0.29 | 1.28 | 1.14 | 0.90 |
| 42 | 2.69 | Sn 91% | 0.17 | 1.06 | 0.91 | 0.71 |
| 43 | 2.75 | Sn 93% | 0.60 | 0.95 | 1.65 | 1.07 |
| 44 | 2.87 | Sn 92% | 0.41 | 1.18 | 1.11 | 0.90 |
| 45 | 2.93 | Sn 84% | −0.06 | 0.73 | 0.71 | 0.46 |
| 46 | 2.96 | Sn 82% | 0.16 | 0.62 | 0.49 | 0.42 |
| 47 | 2.96 | Sn 81% | 0.76 | 1.30 | 0.66 | 0.90 |
| 48 | 3.01 | Sn 86% | −0.17 | 0.48 | 0.45 | 0.25 |
| 49 | 3.02 | Sn 88% | 0.35 | 1.14 | 0.90 | 0.79 |
| 50 | 3.09 | Sn 87% | 0.88 | 1.60 | 0.97 | 1.15 |
| 51 | 3.13 | Sn 92% | 0.74 | 2.62 | 1.27 | 1.54 |
| 52 | 3.30 | Sn 83% | 0.24 | 0.64 | 0.79 | 0.56 |
| 53 | 3.34 | Sn 80% | −0.85 | −0.29 | −0.03 | −0.39 |
| 54 | 3.37 | Sn 64% | −0.06 | 0.33 | 0.22 | 0.16 |
| 55 | 3.42 | Sn 64% | 0.52 | 0.70 | 0.63 | 0.62 |
| 56 | 3.57 | Sn 66% | −1.01 | 0.35 | 0.10 | −0.18 |
| 57 | 3.61 | Sn 49% | −0.14 | 0.19 | 1.12 | 0.39 |
| 58 | 3.68 | Sn 59% | 0.18 | 0.39 | 0.66 | 0.41 |
| 59 | 3.79 | Sn 77% | 0.22 | 0.37 | 0.14 | 0.24 |
| 60 | 3.88 | Sn 47% | 0.18 | −0.23 | 0.08 | 0.01 |
| 61 | 3.96 | Sn 61% | −0.05 | −0.03 | 0.49 | 0.14 |
| 62 | 3.98 | Sn 72% | 0.22 | 0.02 | 0.48 | 0.24 |
| 63 | 4.02 | Sn 65% | 0.05 | 0.03 | 0.27 | 0.12 |
| 64 | 4.04 | Sn 62% | 0.05 | 0.06 | 0.31 | 0.14 |
| 65 | 4.11 | Sn 54% | 0.04 | 0.28 | 0.31 | 0.21 |
| 66 | 4.24 | Sn 46% | 0.22 | 0.14 | 0.30 | 0.22 |
| 67 | 4.34 | Sn 56% | 0.16 | 0.21 | 0.82 | 0.40 |
| 68 | 4.40 | Sn 49% | −0.08 | −0.09 | −0.02 | −0.06 |
| 69 | 4.50 | Sn 56% | 0.04 | 0.04 | 0.26 | 0.11 |
| 70 | 4.54 | Sn 53% | 0.23 | 0.29 | 0.49 | 0.33 |
| 71 | 4.68 | Sn 72% | 0.06 | 0.34 | 1.19 | 0.53 |
| 72 | 4.85 | Mn 44% | −0.18 | 0.46 | 0.25 | 0.18 |
| 73 | 5.08 | Sn 85% | −0.10 | −0.09 | 1.23 | 0.35 |
| 74 | 5.16 | Mn 44% | −0.08 | −0.19 | 0.50 | 0.08 |
| 75 | 5.22 | Sn 78% | 0.17 | 0.40 | 0.94 | 0.50 |
| 76 | 5.27 | Sn 69% | 0.38 | 0.35 | 1.11 | 0.62 |
| 77 | 5.30 | Sn 94% | 0.13 | 0.06 | 0.93 | 0.37 |
| 78 | 5.49 | Sn 71% | 0.18 | 0.51 | 1.53 | 0.74 |
| 79 | 5.67 | Sn 61% | −0.39 | 0.33 | 0.93 | 0.29 |
| 80 | 6.00 | Sn 80% | 0.53 | 0.31 | 0.61 | 0.48 |
| 81 | 6.20 | Sn 64% | 0.72 | 0.46 | 0.48 | 0.55 |
| 82 | 6.31 | Sn 73% | 0.62 | 0.29 | 0.49 | 0.47 |
| 83 | 6.58 | Sn 56% | 0.72 | 0.35 | 0.47 | 0.52 |
| 84 | 6.63 | Sn 77% | 0.61 | 0.36 | 0.44 | 0.47 |
| 85 | 6.69 | Sn 58% | 0.63 | 0.29 | 0.36 | 0.43 |
| 86 | 6.78 | Sn 62% | 0.78 | 0.34 | 0.37 | 0.50 |
| 87 | 6.92 | Sn 51% | 0.40 | 0.64 | 0.47 | 0.50 |
| 88 | 7.20 | Mn 57% | 0.21 | 0.37 | 0.38 | 0.32 |
| 89 | 7.41 | Mn 60% | 0.39 | 0.62 | 0.45 | 0.49 |
| 90 | 7.49 | Mn 50% | 0.03 | 0.36 | 0.40 | 0.26 |
| 91 | 9.23 | N 72% | 0.48 | 1.26 | 0.60 | 0.78 |
| 92 | 10.34 | N 68% | 0.11 | 0.52 | 1.04 | 0.56 |
| 93 | 10.38 | N 76% | 0.65 | 0.34 | 0.74 | 0.58 |
| 94 | 10.75 | N 81% | 1.28 | 0.86 | 0.76 | 0.97 |
| 95 | 11.15 | N 81% | 1.35 | 0.74 | 0.81 | 0.97 |
| 96 | 11.46 | N 75% | 1.16 | 1.09 | 0.81 | 1.02 |
| 97 | 11.90 | N 89% | 1.20 | 0.91 | −0.41 | 0.57 |
| 98 | 12.18 | N 88% | 1.27 | 1.20 | 0.30 | 0.92 |
| 99 | 12.35 | N 87% | 1.12 | 0.84 | −0.16 | 0.60 |
| 100 | 12.60 | N 83% | 0.89 | 0.76 | 0.12 | 0.59 |
| 101 | 12.95 | N 90% | 1.40 | 0.92 | 0.24 | 0.85 |
| 102 | 13.06 | N 91% | 1.33 | 0.87 | 0.37 | 0.86 |
| 103 | 13.17 | N 85% | 1.12 | 0.88 | 0.37 | 0.79 |
| 104 | 13.31 | N 84% | 1.64 | 0.87 | 0.55 | 1.02 |
| 105 | 13.39 | N 89% | 1.16 | 1.07 | 0.33 | 0.85 |
| 106 | 13.73 | N 87% | 1.33 | 1.21 | 0.30 | 0.95 |
| 107 | 13.91 | N 89% | 1.24 | 1.07 | 0.18 | 0.83 |
| 108 | 13.94 | N 92% | 1.38 | 1.08 | 0.31 | 0.92 |
| 109 | 14.02 | N 88% | 1.30 | 1.26 | 0.33 | 0.96 |
| 110 | 14.07 | N 90% | 1.10 | 1.30 | 0.12 | 0.84 |
| 111 | 14.21 | N 85% | 1.21 | 1.10 | 0.47 | 0.93 |
| 112 | 14.40 | N 91% | 1.36 | 1.04 | 0.33 | 0.91 |
| 113 | 14.45 | N 86% | 1.44 | 0.91 | 0.32 | 0.89 |
| 114 | 14.53 | N 92% | 1.37 | 1.30 | 0.40 | 1.02 |
| 115 | 14.56 | N 87% | 1.27 | 0.84 | 0.36 | 0.82 |
| 116 | 14.73 | N 93% | 0.97 | 1.13 | 0.55 | 0.88 |
| 117 | 14.85 | N 89% | 1.32 | 1.00 | 0.53 | 0.95 |
| 118 | 14.87 | N 89% | 1.32 | 0.98 | 0.47 | 0.92 |
| 119 | 15.01 | N 84% | 1.32 | 1.32 | 0.43 | 1.02 |
| 120 | 15.07 | N 93% | 1.31 | 0.95 | 0.47 | 0.91 |
| 121 | 15.25 | N 92% | 1.14 | 0.86 | 0.48 | 0.83 |
| 122 | 15.34 | N 94% | 1.19 | 1.07 | 0.41 | 0.89 |
| 123 | 15.53 | N 86% | 0.79 | 1.14 | 0.69 | 0.87 |
| 124 | 15.60 | N 93% | 0.79 | 1.23 | 0.50 | 0.84 |
| 125 | 15.79 | N 89% | 1.04 | 0.93 | 0.41 | 0.79 |
| 126 | 15.88 | N 95% | 1.11 | 1.15 | 0.47 | 0.91 |
| 127 | 16.10 | N 95% | 1.08 | 1.16 | 0.36 | 0.87 |
| 128 | 16.12 | N 93% | 0.98 | 1.05 | 0.40 | 0.81 |
| 129 | 16.23 | N 94% | 1.34 | 1.06 | 0.40 | 0.93 |
| 130 | 16.28 | N 89% | 1.24 | 1.06 | 0.35 | 0.88 |
| 131 | 16.62 | N 93% | 0.84 | 0.97 | 0.45 | 0.75 |
| 132 | 16.77 | N 92% | 0.84 | 1.21 | 0.52 | 0.86 |
| 133 | 16.92 | N 94% | 0.93 | 1.05 | 0.47 | 0.82 |
| 134 | 16.99 | N 87% | 0.80 | 0.61 | 0.33 | 0.58 |
| 135 | 17.13 | N 95% | 0.63 | 0.98 | 0.66 | 0.76 |
| 136 | 17.42 | N 96% | 0.50 | 0.59 | 0.58 | 0.56 |
| 137 | 17.56 | N 95% | 0.77 | 0.89 | 0.56 | 0.74 |
| 138 | 17.84 | N 94% | 0.70 | 0.57 | 0.61 | 0.63 |
| 139 | 18.69 | N 91% | 0.50 | 0.67 | 0.34 | 0.50 |
| 140 | 18.86 | N 93% | 0.78 | 0.84 | 0.53 | 0.71 |
| 141 | 19.03 | N 92% | 0.51 | 0.70 | 0.44 | 0.55 |
| 142 | 19.20 | N 94% | 0.47 | 0.60 | 0.46 | 0.51 |
| 143 | 19.92 | N 97% | 0.68 | 0.81 | 0.44 | 0.64 |
| 144 | 20.09 | N 97% | 0.79 | 0.81 | 0.50 | 0.70 |
| 145 | 20.94 | H 89% | −0.55 | −1.07 | −0.07 | −0.56 |
| 146 | 22.63 | H 94% | 0.19 | −0.42 | −0.25 | −0.16 |
| 147 | 23.11 | H 95% | −0.58 | 0.09 | 0.15 | −0.11 |
| 148 | 23.54 | H 92% | −0.21 | −0.14 | 0.21 | −0.05 |
| 149 | 24.23 | H 92% | −0.51 | 0.05 | 0.16 | −0.10 |
| 150 | 24.54 | H 92% | −0.76 | −0.04 | 0.42 | −0.12 |
| 151 | 26.22 | H 91% | 0.29 | 0.09 | −0.21 | 0.06 |
| 152 | 26.38 | H 91% | 0.02 | 0.27 | −0.18 | 0.03 |
| 153 | 26.78 | H 91% | 0.33 | 0.33 | −0.13 | 0.18 |
| 154 | 27.09 | H 90% | −0.35 | −0.39 | −0.09 | −0.28 |
| 155 | 28.63 | H 93% | 0.04 | −0.34 | 0.00 | −0.10 |
| 156 | 30.74 | H 94% | 0.11 | 0.08 | 0.09 | 0.09 |
| 157 | 98.75 | H 93% | 0.01 | 0.00 | −0.12 | −0.04 |
| 158 | 99.28 | H 93% | 0.06 | −0.01 | −0.06 | 0.00 |
| 159 | 99.42 | H 93% | 0.04 | 0.10 | −0.06 | 0.03 |
| 160 | 99.68 | H 93% | 0.06 | 0.01 | −0.01 | 0.02 |
| 161 | 100.28 | H 93% | 0.06 | 0.14 | −0.01 | 0.06 |
| 162 | 100.66 | H 93% | 0.08 | 0.09 | −0.02 | 0.05 |

Over the whole mesh, with the branches numbered by frequency at each wave vector:

| Branch | Range (THz) | Mean γ | Its standard deviation | Heat capacity at 300 K (k) | Mostly |
| --- | --- | --- | --- | --- | --- |
| 1 | 1.33i to 0.92 | 8.26 | 29.44 | 0.649 | Sn 95% |
| 2 | 0.10i to 1.02 | 12.87 | 44.89 | 0.980 | Sn 93% |
| 3 | 0.43 to 1.13 | 1.69 | 1.18 | 0.998 | Sn 91% |
| 4 | 0.63 to 1.21 | 1.36 | 1.36 | 0.998 | Sn 89% |
| 5 | 0.76 to 1.32 | 1.13 | 0.64 | 0.997 | Sn 91% |
| 6 | 0.80 to 1.35 | 1.15 | 0.53 | 0.997 | Sn 89% |
| 7 | 0.90 to 1.39 | 1.12 | 0.45 | 0.997 | Sn 90% |
| 8 | 1.07 to 1.46 | 1.15 | 0.58 | 0.996 | Sn 90% |
| 9 | 1.15 to 1.51 | 1.26 | 0.58 | 0.996 | Sn 90% |
| 10 | 1.22 to 1.58 | 1.12 | 0.43 | 0.996 | Sn 89% |
| 11 | 1.28 to 1.63 | 1.22 | 0.42 | 0.995 | Sn 90% |
| 12 | 1.38 to 1.68 | 1.03 | 0.30 | 0.995 | Sn 91% |
| 13 | 1.44 to 1.73 | 1.11 | 0.40 | 0.994 | Sn 89% |
| 14 | 1.49 to 1.78 | 0.94 | 0.39 | 0.994 | Sn 87% |
| 15 | 1.54 to 1.84 | 1.01 | 0.45 | 0.994 | Sn 88% |
| 16 | 1.57 to 1.90 | 1.09 | 0.38 | 0.993 | Sn 89% |
| 17 | 1.62 to 1.95 | 1.00 | 0.43 | 0.993 | Sn 87% |
| 18 | 1.67 to 2.06 | 1.04 | 0.45 | 0.993 | Sn 87% |
| 19 | 1.75 to 2.11 | 1.03 | 0.32 | 0.992 | Sn 89% |
| 20 | 1.77 to 2.16 | 1.07 | 0.39 | 0.992 | Sn 90% |
| 21 | 1.83 to 2.19 | 1.08 | 0.44 | 0.991 | Sn 90% |
| 22 | 1.92 to 2.24 | 0.96 | 0.28 | 0.991 | Sn 89% |
| 23 | 1.99 to 2.26 | 0.88 | 0.27 | 0.991 | Sn 89% |
| 24 | 2.03 to 2.30 | 0.95 | 0.29 | 0.990 | Sn 90% |
| 25 | 2.07 to 2.33 | 0.90 | 0.29 | 0.990 | Sn 90% |
| 26 | 2.11 to 2.36 | 1.00 | 0.34 | 0.989 | Sn 91% |
| 27 | 2.15 to 2.40 | 0.97 | 0.28 | 0.989 | Sn 91% |
| 28 | 2.18 to 2.42 | 0.99 | 0.26 | 0.989 | Sn 91% |
| 29 | 2.22 to 2.45 | 0.99 | 0.25 | 0.988 | Sn 91% |
| 30 | 2.27 to 2.47 | 1.02 | 0.26 | 0.988 | Sn 91% |
| 31 | 2.30 to 2.52 | 1.12 | 0.28 | 0.988 | Sn 92% |
| 32 | 2.33 to 2.55 | 1.09 | 0.29 | 0.987 | Sn 91% |
| 33 | 2.39 to 2.60 | 0.98 | 0.28 | 0.987 | Sn 91% |
| 34 | 2.42 to 2.63 | 0.91 | 0.25 | 0.986 | Sn 91% |
| 35 | 2.46 to 2.65 | 0.87 | 0.27 | 0.986 | Sn 90% |
| 36 | 2.50 to 2.68 | 0.82 | 0.28 | 0.986 | Sn 90% |
| 37 | 2.53 to 2.72 | 0.91 | 0.25 | 0.985 | Sn 90% |
| 38 | 2.58 to 2.77 | 0.94 | 0.24 | 0.985 | Sn 91% |
| 39 | 2.62 to 2.79 | 1.04 | 0.27 | 0.984 | Sn 91% |
| 40 | 2.64 to 2.83 | 1.06 | 0.29 | 0.984 | Sn 90% |
| 41 | 2.67 to 2.86 | 1.03 | 0.27 | 0.984 | Sn 90% |
| 42 | 2.69 to 2.93 | 1.05 | 0.31 | 0.983 | Sn 90% |
| 43 | 2.77 to 2.95 | 1.03 | 0.27 | 0.983 | Sn 90% |
| 44 | 2.82 to 2.98 | 1.04 | 0.23 | 0.982 | Sn 89% |
| 45 | 2.87 to 3.03 | 0.88 | 0.25 | 0.982 | Sn 87% |
| 46 | 2.92 to 3.08 | 0.92 | 0.22 | 0.981 | Sn 86% |
| 47 | 2.96 to 3.11 | 0.74 | 0.28 | 0.981 | Sn 84% |
| 48 | 2.99 to 3.22 | 0.69 | 0.30 | 0.980 | Sn 84% |
| 49 | 3.02 to 3.29 | 0.55 | 0.26 | 0.979 | Sn 82% |
| 50 | 3.07 to 3.38 | 0.49 | 0.24 | 0.979 | Sn 79% |
| 51 | 3.11 to 3.43 | 0.41 | 0.30 | 0.978 | Sn 75% |
| 52 | 3.17 to 3.51 | 0.33 | 0.20 | 0.977 | Sn 73% |
| 53 | 3.25 to 3.60 | 0.20 | 0.22 | 0.976 | Sn 74% |
| 54 | 3.35 to 3.64 | 0.25 | 0.22 | 0.975 | Sn 74% |
| 55 | 3.40 to 3.74 | 0.28 | 0.14 | 0.973 | Sn 73% |
| 56 | 3.51 to 3.79 | 0.26 | 0.18 | 0.972 | Sn 68% |
| 57 | 3.56 to 3.83 | 0.21 | 0.14 | 0.971 | Sn 65% |
| 58 | 3.63 to 3.88 | 0.24 | 0.11 | 0.970 | Sn 64% |
| 59 | 3.73 to 3.94 | 0.21 | 0.10 | 0.969 | Sn 64% |
| 60 | 3.80 to 4.00 | 0.17 | 0.07 | 0.968 | Sn 61% |
| 61 | 3.86 to 4.02 | 0.15 | 0.11 | 0.968 | Sn 60% |
| 62 | 3.90 to 4.07 | 0.20 | 0.07 | 0.967 | Sn 64% |
| 63 | 3.95 to 4.16 | 0.17 | 0.09 | 0.966 | Sn 62% |
| 64 | 3.99 to 4.33 | 0.21 | 0.14 | 0.965 | Sn 61% |
| 65 | 4.04 to 4.43 | 0.23 | 0.11 | 0.963 | Sn 57% |
| 66 | 4.09 to 4.47 | 0.40 | 0.14 | 0.962 | Sn 57% |
| 67 | 4.15 to 4.58 | 0.33 | 0.15 | 0.960 | Sn 54% |
| 68 | 4.33 to 4.66 | 0.28 | 0.12 | 0.958 | Sn 52% |
| 69 | 4.44 to 4.78 | 0.35 | 0.12 | 0.956 | Sn 61% |
| 70 | 4.53 to 4.87 | 0.35 | 0.08 | 0.955 | Sn 60% |
| 71 | 4.58 to 4.97 | 0.28 | 0.11 | 0.952 | Sn 52% |
| 72 | 4.78 to 5.03 | 0.25 | 0.07 | 0.950 | Sn 43% |
| 73 | 4.84 to 5.11 | 0.38 | 0.09 | 0.948 | Sn 60% |
| 74 | 5.03 to 5.17 | 0.28 | 0.13 | 0.946 | Sn 61% |
| 75 | 5.09 to 5.24 | 0.21 | 0.22 | 0.945 | Sn 46% |
| 76 | 5.13 to 5.37 | 0.48 | 0.07 | 0.943 | Sn 75% |
| 77 | 5.27 to 5.43 | 0.46 | 0.07 | 0.941 | Sn 82% |
| 78 | 5.31 to 5.49 | 0.53 | 0.12 | 0.939 | Sn 65% |
| 79 | 5.47 to 5.67 | 0.52 | 0.16 | 0.936 | Sn 69% |
| 80 | 5.59 to 5.98 | 0.41 | 0.07 | 0.932 | Sn 64% |
| 81 | 5.86 to 6.21 | 0.48 | 0.04 | 0.925 | Sn 75% |
| 82 | 6.00 to 6.37 | 0.54 | 0.08 | 0.921 | Sn 67% |
| 83 | 6.21 to 6.54 | 0.56 | 0.05 | 0.918 | Sn 65% |
| 84 | 6.34 to 6.63 | 0.54 | 0.03 | 0.915 | Sn 68% |
| 85 | 6.49 to 6.78 | 0.53 | 0.05 | 0.911 | Sn 63% |
| 86 | 6.63 to 6.95 | 0.52 | 0.06 | 0.908 | Sn 61% |
| 87 | 6.71 to 7.05 | 0.46 | 0.07 | 0.905 | Sn 50% |
| 88 | 6.95 to 7.26 | 0.38 | 0.08 | 0.899 | Mn 56% |
| 89 | 7.03 to 7.44 | 0.33 | 0.08 | 0.895 | Mn 54% |
| 90 | 7.17 to 7.58 | 0.35 | 0.05 | 0.892 | Mn 55% |
| 91 | 8.93 to 9.22 | 0.76 | 0.01 | 0.841 | N 75% |
| 92 | 9.68 to 10.30 | 0.66 | 0.05 | 0.813 | N 78% |
| 93 | 10.34 to 10.51 | 0.68 | 0.05 | 0.797 | N 72% |
| 94 | 10.73 to 11.03 | 0.77 | 0.07 | 0.783 | N 79% |
| 95 | 11.16 to 11.59 | 0.85 | 0.14 | 0.765 | N 81% |
| 96 | 11.48 to 11.79 | 0.96 | 0.06 | 0.754 | N 76% |
| 97 | 11.90 to 12.03 | 0.62 | 0.04 | 0.744 | N 88% |
| 98 | 12.10 to 12.21 | 0.80 | 0.08 | 0.736 | N 85% |
| 99 | 12.25 to 12.40 | 0.70 | 0.10 | 0.730 | N 86% |
| 100 | 12.42 to 12.61 | 0.60 | 0.04 | 0.725 | N 87% |
| 101 | 12.95 to 13.00 | 0.83 | 0.02 | 0.707 | N 91% |
| 102 | 13.01 to 13.08 | 0.90 | 0.03 | 0.704 | N 90% |
| 103 | 13.09 to 13.28 | 0.91 | 0.06 | 0.700 | N 89% |
| 104 | 13.32 to 13.63 | 0.89 | 0.05 | 0.688 | N 88% |
| 105 | 13.40 to 13.80 | 0.90 | 0.03 | 0.682 | N 87% |
| 106 | 13.74 to 13.90 | 0.86 | 0.05 | 0.675 | N 89% |
| 107 | 13.90 to 13.99 | 0.87 | 0.04 | 0.672 | N 90% |
| 108 | 13.93 to 14.02 | 0.91 | 0.04 | 0.670 | N 90% |
| 109 | 14.01 to 14.09 | 0.93 | 0.04 | 0.667 | N 88% |
| 110 | 14.04 to 14.16 | 0.88 | 0.04 | 0.665 | N 90% |
| 111 | 14.15 to 14.21 | 0.88 | 0.03 | 0.663 | N 90% |
| 112 | 14.18 to 14.41 | 0.92 | 0.04 | 0.657 | N 93% |
| 113 | 14.45 to 14.62 | 0.93 | 0.05 | 0.649 | N 86% |
| 114 | 14.50 to 14.66 | 0.92 | 0.04 | 0.647 | N 86% |
| 115 | 14.55 to 14.72 | 0.87 | 0.07 | 0.645 | N 90% |
| 116 | 14.73 to 14.85 | 0.92 | 0.01 | 0.640 | N 90% |
| 117 | 14.79 to 15.03 | 0.94 | 0.05 | 0.636 | N 89% |
| 118 | 14.87 to 15.09 | 0.92 | 0.04 | 0.633 | N 90% |
| 119 | 14.98 to 15.15 | 0.95 | 0.03 | 0.630 | N 88% |
| 120 | 15.04 to 15.31 | 0.92 | 0.04 | 0.626 | N 88% |
| 121 | 15.25 to 15.43 | 0.87 | 0.03 | 0.620 | N 92% |
| 122 | 15.34 to 15.50 | 0.87 | 0.03 | 0.616 | N 93% |
| 123 | 15.47 to 15.62 | 0.89 | 0.02 | 0.612 | N 90% |
| 124 | 15.53 to 15.66 | 0.88 | 0.02 | 0.610 | N 92% |
| 125 | 15.73 to 15.94 | 0.89 | 0.05 | 0.602 | N 92% |
| 126 | 15.81 to 15.98 | 0.94 | 0.08 | 0.599 | N 88% |
| 127 | 16.01 to 16.19 | 0.86 | 0.02 | 0.591 | N 94% |
| 128 | 16.13 to 16.25 | 0.83 | 0.04 | 0.589 | N 89% |
| 129 | 16.21 to 16.30 | 0.85 | 0.06 | 0.586 | N 92% |
| 130 | 16.26 to 16.46 | 0.87 | 0.04 | 0.582 | N 93% |
| 131 | 16.55 to 16.72 | 0.78 | 0.02 | 0.571 | N 93% |
| 132 | 16.77 to 16.90 | 0.77 | 0.13 | 0.564 | N 91% |
| 133 | 16.87 to 16.95 | 0.70 | 0.09 | 0.561 | N 90% |
| 134 | 16.97 to 17.07 | 0.74 | 0.07 | 0.558 | N 92% |
| 135 | 17.12 to 17.22 | 0.77 | 0.01 | 0.553 | N 94% |
| 136 | 17.37 to 17.42 | 0.57 | 0.02 | 0.544 | N 95% |
| 137 | 17.52 to 17.57 | 0.72 | 0.02 | 0.539 | N 95% |
| 138 | 17.73 to 17.84 | 0.65 | 0.02 | 0.531 | N 95% |
| 139 | 18.70 to 18.84 | 0.56 | 0.04 | 0.496 | N 92% |
| 140 | 18.81 to 18.93 | 0.60 | 0.05 | 0.492 | N 92% |
| 141 | 19.02 to 19.18 | 0.53 | 0.02 | 0.484 | N 92% |
| 142 | 19.20 to 19.62 | 0.56 | 0.04 | 0.473 | N 94% |
| 143 | 19.78 to 19.91 | 0.63 | 0.01 | 0.459 | N 96% |
| 144 | 20.05 to 20.09 | 0.71 | 0.01 | 0.451 | N 97% |
| 145 | 20.94 to 21.02 | −0.56 | 0.01 | 0.421 | H 88% |
| 146 | 22.53 to 22.63 | −0.15 | 0.01 | 0.372 | H 94% |
| 147 | 23.11 to 23.39 | −0.11 | 0.01 | 0.352 | H 94% |
| 148 | 23.54 to 23.65 | −0.08 | 0.01 | 0.342 | H 92% |
| 149 | 24.23 to 24.26 | −0.10 | 0.01 | 0.324 | H 92% |
| 150 | 24.52 to 24.62 | −0.09 | 0.01 | 0.316 | H 92% |
| 151 | 26.21 to 26.25 | 0.08 | 0.01 | 0.273 | H 91% |
| 152 | 26.33 to 26.39 | 0.04 | 0.01 | 0.270 | H 91% |
| 153 | 26.65 to 26.79 | 0.21 | 0.01 | 0.262 | H 90% |
| 154 | 27.01 to 27.09 | −0.33 | 0.02 | 0.254 | H 90% |
| 155 | 28.61 to 28.63 | −0.10 | 0.01 | 0.220 | H 93% |
| 156 | 30.68 to 30.74 | 0.11 | 0.01 | 0.180 | H 94% |
| 157 | 98.74 to 98.75 | −0.04 | 0.00 | 0.000 | H 93% |
| 158 | 99.27 to 99.28 | 0.00 | 0.00 | 0.000 | H 93% |
| 159 | 99.41 to 99.42 | 0.03 | 0.00 | 0.000 | H 93% |
| 160 | 99.68 to 99.68 | 0.02 | 0.00 | 0.000 | H 93% |
| 161 | 100.28 to 100.28 | 0.06 | 0.00 | 0.000 | H 93% |
| 162 | 100.66 to 100.66 | 0.05 | 0.00 | 0.000 | H 93% |

#### Expansion to first order

Warming at a fixed cell builds up a thermal pressure, positive in compression, whose slope with temperature is Σ c·γᵢ/V over the modes, where c is a mode's heat capacity. Letting the cell yield turns that into α = S·Σ c·γ/V. At 300 K, Cv = 2.3111 k per atom and V = 17.636 Å³ per atom, so Cv/V = 1.8093 MPa/K.

| Direction | γ, weighted by heat capacity | Thermal pressure's slope (MPa/K) | α (10⁻⁶/K) |
| --- | --- | --- | --- |
| xx | 0.731 | 1.323 | 1.44 |
| yy | 1.282 | 2.319 | 16.81 |
| zz | 0.614 | 1.110 | 12.33 |
| yz | −0.138 | −0.250 | −32.96 |
| xz | 0.055 | 0.100 | 12.13 |
| xy | 0.336 | 0.608 | 19.87 |

The first three add up to a volume coefficient of 30.6×10⁻⁶/K, and the shears are engineering strains. The tensor's principal values are −11.7, 10.6, 31.7×10⁻⁶/K. Zero-point motion alone swells the static cell by 0.51% in volume. The heat capacity at constant pressure adds T·V·α·C·α, which is 0.0292 k per atom at 300 K.

| T (K) | γ = αBV/Cv | α along a (10⁻⁶/K) | along b | along c | α volume | Volume over the static one (%) | Cp (J/(K mol of atoms)) |
| --- | --- | --- | --- | --- | --- | --- | --- |
| 30 | 1.541 | −1.30 | 6.33 | 6.16 | 11.12 | 0.532 | 3.612 |
| 40 | 1.292 | −1.31 | 7.29 | 8.05 | 13.88 | 0.544 | 5.377 |
| 50 | 1.164 | −1.32 | 7.94 | 9.53 | 15.97 | 0.559 | 6.869 |
| 75 | 1.016 | −1.28 | 8.88 | 11.94 | 19.38 | 0.604 | 9.563 |
| 100 | 0.949 | −1.07 | 9.44 | 13.33 | 21.57 | 0.655 | 11.406 |
| 125 | 0.909 | −0.73 | 9.92 | 14.25 | 23.34 | 0.711 | 12.900 |
| 150 | 0.880 | −0.32 | 10.37 | 14.91 | 24.89 | 0.772 | 14.217 |
| 200 | 0.841 | 0.46 | 11.15 | 15.83 | 27.44 | 0.903 | 16.439 |
| 250 | 0.814 | 1.07 | 11.74 | 16.42 | 29.28 | 1.045 | 18.157 |
| 300 | 0.795 | 1.51 | 12.17 | 16.81 | 30.59 | 1.195 | 19.458 |
| 350 | 0.781 | 1.82 | 12.47 | 17.08 | 31.52 | 1.350 | 20.444 |
| 400 | 0.771 | 2.05 | 12.70 | 17.27 | 32.19 | 1.509 | 21.199 |
| 450 | 0.763 | 2.21 | 12.86 | 17.41 | 32.68 | 1.672 | 21.789 |
| 500 | 0.757 | 2.33 | 12.99 | 17.52 | 33.06 | 1.836 | 22.260 |
| 600 | 0.748 | 2.50 | 13.16 | 17.66 | 33.57 | 2.169 | 22.962 |
| 700 | 0.742 | 2.61 | 13.27 | 17.74 | 33.89 | 2.507 | 23.471 |
| 800 | 0.737 | 2.68 | 13.34 | 17.80 | 34.10 | 2.847 | 23.868 |
| 900 | 0.733 | 2.73 | 13.39 | 17.84 | 34.26 | 3.189 | 24.198 |

Under 30 K the mesh is too coarse for the few modes that count. By 1000 K the strain from warming has passed 1.7% in the mean or 3% in one direction, and a theory of first order gives no value.

#### The quasi-harmonic approximation over volume

At each of these volumes the cell's shape and the atoms were relaxed in the static potential, and the phonons were calculated again. Energies are in meV per atom, the static one being measured from the static minimum.

| Change (%) | Volume (Å³/atom) | Static energy | Static pressure (GPa) | Lowest mode (THz) | Mean (THz) | Phonons' free energy at 0 K | 300 K | 600 K | 900 K | In the fit |
| --- | --- | --- | --- | --- | --- | --- | --- | --- | --- | --- |
| −3.5 | 17.018 | 3.55 | 1.943 | 1.10i | 12.593 | 78.13 | 33.07 | −75.61 | −220.18 | no |
| −2.0 | 17.283 | 1.11 | 1.038 | 1.22i | 12.521 | 77.68 | 32.27 | −76.98 | −222.14 | no |
| −1.0 | 17.459 | 0.27 | 0.495 | 1.27i | 12.475 | 77.40 | 31.72 | −77.94 | −223.53 | no |
| 0.0 | 17.636 | 0.00 | 0.000 | 1.33i | 12.431 | 77.13 | 31.14 | −78.96 | −225.01 | no |
| 1.0 | 17.812 | 0.25 | −0.447 | 1.36i | 12.389 | 76.87 | 30.69 | −79.71 | −226.06 | no |
| 2.0 | 17.988 | 0.95 | −0.831 | 1.39i | 12.353 | 76.64 | 30.29 | −80.39 | −227.03 | no |
| 3.5 | 18.253 | 2.74 | −1.295 | 1.42i | 12.309 | 76.38 | 29.79 | −81.23 | −228.22 | no |
| 5.0 | 18.517 | 5.18 | −1.657 | 1.44i | 12.269 | 76.13 | 29.22 | −82.26 | −229.71 | no |
| 7.0 | 18.870 | 9.19 | −1.906 | 1.47i | 12.237 | 75.93 | 28.72 | −83.17 | −231.05 | no |
| 9.5 | 19.311 | 14.32 | −1.856 | 1.48i | 12.232 | 75.90 | 28.59 | −83.41 | −231.39 | no |

Modes that are imaginary or under 0.1 THz are left out of the sums, and take their entropy with them. So the fit uses the longest run of volumes round the static one in which a real lowest mode keeps a third of its frequency, the share that is left out changes by under 0.05%, the cell relaxed, and the results lie on smooth curves.

Fewer than five volumes remain, or the least free energy lies outside them even at 0 K, so this route gives no value.

#### Error bars

The first-order calculation was repeated with a supercell of 1026 atoms, a mesh of 8×6×2 and strains of ±1.0%. Its lowest mode is 1.29i THz. At 300 K the two runs give the following.

| Run | α along a (10⁻⁶/K) | along b | along c | α volume | γ = αBV/Cv | Static B (GPa) | Cp (J/(K mol of atoms)) | Entropy (J/(K mol of atoms)) |
| --- | --- | --- | --- | --- | --- | --- | --- | --- |
| Main | 1.51 | 12.17 | 16.81 | 30.59 | 0.80 | 47.03 | 19.46 | 27.47 |
| Repeated | 2.47 | 9.57 | 17.69 | 28.80 | 0.75 | 47.08 | 19.39 | 27.46 |

| Value | Source | Arithmetic | Change |
| --- | --- | --- | --- |
| Volume expansion, first order (10⁻⁶/K) | supercell, mesh and strain | 28.80 − 30.59 | −1.79 |
| Grüneisen parameter, αBV/Cv | supercell, mesh and strain | 0.75 − 0.80 | −0.05 |
| Cp (J/(K mol of atoms)) | supercell, mesh and strain | 19.39 − 19.46 | −0.07 |
| Cp (J/(K mol of atoms)) | the expansion's bar | 2 × 1.79/53.92 × 0.24, which is Cp − Cv; 53.92 is the sum of the principal expansions without their signs | 0.02 |
| Vibrational entropy (J/(K mol of atoms)) | supercell, mesh and strain | 27.46 − 27.47 | −0.01 |
| Static bulk modulus (GPa) | supercell, mesh and strain | 47.08 − 47.03 | 0.05 |

A value's bar is the root of the sum of the squares of its changes, and at least one in the last place that is printed.

### The polymorph's values

| At 300 K | Value | Error bar | The bar covers | Spread among orderings |
| --- | --- | --- | --- | --- |
| Volume expansion, first order (10⁻⁶/K) | 25.7 | ±4.2 | supercell, mesh and strain; the two theories (for some orderings) | 1.8 |
| Grüneisen parameter, αBV/Cv | 0.69 | ±0.11 | supercell, mesh and strain; the two theories (for some orderings) | 0.04 |
| Cp (J/(K mol of atoms)) | 19.34 | ±0.06 | supercell, mesh and strain; the expansion's bar | 0.05 |
| Vibrational entropy (J/(K mol of atoms)) | 27.36 | ±0.03 | supercell, mesh and strain | 0.04 |
| Static bulk modulus (GPa) | 48.7 | ±0.1 | supercell, mesh and strain | 0.6 |
| Cp (J/(g K)) | 0.304 | ±0.001 | supercell, mesh and strain; the expansion's bar | 0.001 |
| Debye temperature of the hot limit, from the mean square frequency (K) | 1387 | not calculated | nothing | 0 |

The linear expansion of ordering F2-1 at 300 K, to first order and in 10⁻⁶/K, is:

| Run | Along a | Along b | Along c | Least principal value | Middle | Greatest |
| --- | --- | --- | --- | --- | --- | --- |
| Main | 3.2 | 8.4 | 12.1 | −2.7 | 11.2 | 16.5 |
| Repeated with other settings | 3.2 | 9.9 | 12.5 | −1.5 | 13.1 | 16.8 |

As a test, six supercells were drawn from the harmonic phonons' own distribution of displacements, with zero-point motion. This is the rms force that the harmonic constants miss in them, as a share of the whole, at the first of 100, 300 and 600 K where it passes 40%. The test's supercell is smaller than the phonons', and has harmonic constants of its own. A large share need not shift an element's mean frequency much.

| T (K) | All atoms of ordering F2-1 | H | N | Mn | Sn |
| --- | --- | --- | --- | --- | --- |
| 100 | 40% | 44% | 40% | 20% | 20% |
| 600 | 43% | 48% | 43% | 30% | 37% |

| T (K) | All atoms of ordering F2-8 | H | N | Mn | Sn |
| --- | --- | --- | --- | --- | --- |
| 100 | 38% | 42% | 38% | 19% | 21% |
| 600 | 40% | 46% | 40% | 33% | 34% |

Each error bar is the weighted mean of the orderings' own. No bar covers anharmonicity beyond the quasi-harmonic level or the functional's error. For ordering F2-8 the route over volume gave too little to compare with, so the expansion's bar lacks the two theories' difference, which may be its largest part. With the force constants interpolated between the supercell's own wave vectors, ordering F2-1 has imaginary modes down to 1.39i THz, which are left out of any sum that meets them. At q = (−2/5, −1/10, −1/10) in the conventional cell's reciprocal axes, interpolation gives 1.39i THz, and a supercell that holds that wave vector gives 1.40i THz. So the structure may distort when cold, and values that hang on the lowest modes are unsure. The potential has no spins, so magnetic order, its heat capacity and its coupling to the lattice are left out. With the force constants interpolated between the supercell's own wave vectors, ordering F2-8 has imaginary modes down to 1.35i THz, which are left out of any sum that meets them. At q = (1/3, 1/6, −1/3) in the conventional cell's reciprocal axes, interpolation gives 1.35i THz, and a supercell that holds that wave vector gives 1.34i THz. So the structure may distort when cold, and values that hang on the lowest modes are unsure. In ordering F2-1 43% of the rms force at 600 K isn't harmonic, so its values at that temperature and above are rough. For H in ordering F2-1 44% of the rms force isn't harmonic at 100 K, so that element's motion is rough from there. In ordering F2-8 40% of the rms force at 600 K isn't harmonic, so its values at that temperature and above are rough. For H in ordering F2-8 42% of the rms force isn't harmonic at 100 K, so that element's motion is rough from there. No separate long-range electric term is added to the phonons, so the splitting of longitudinal from transverse optical modes is missing at Γ and rough near it. Values above room temperature assume that the phase survives. The electrons' heat capacity is left out.

## Powder patterns and thermal motion of polymorph F2

DFT here is VASP in r²SCAN+rVV10.

The phonons here are calculated in the learned interatomic potential that was used for the structure search.

A powder pattern is how a laboratory would recognise the phase. The lines' places follow from the cell by Bragg's law, λ = 2d sin θ, and their strengths from the structure factor F = Σ f·exp(−2π² g·U·g)·exp(2πi g·r), summed over the atoms. Here g is the reciprocal vector of length 1/d, r an atom's place, U its tensor of mean square displacements, and f its scattering strength. For X-rays f starts at the atomic number and falls with sin θ/λ, and for neutrons it's a fixed length, which doesn't grow with the atomic number. Both come from standard tables for neutral, natural atoms. The wavelength is set to λ = 1.5406 Å (copper Kα₁) throughout.

Polymorph F2 is an ensemble of orderings. Patterns were simulated for ordering F2-1 (P1, 54 atoms) and ordering F2-8 (P1, 54 atoms), which stand for 88% and 12% of its weight at 300 K, each for itself and for any uncalculated orderings that are assigned to it. The drawn pattern is their sum with those weights. Each is a periodic ordering, so disorder within a crystal isn't included.

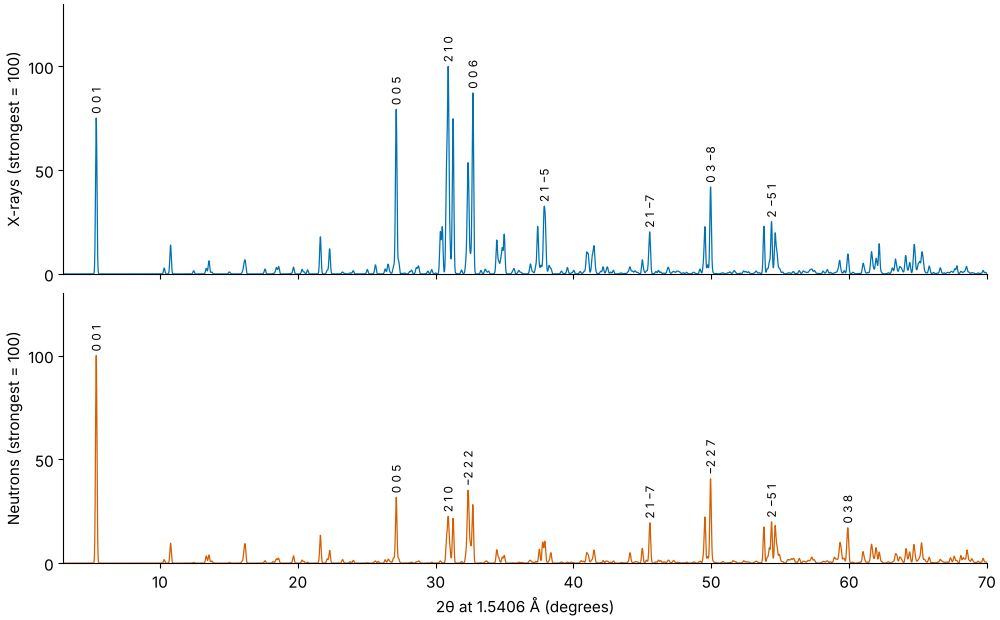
The calculated powder pattern of ordering F2-1 and ordering F2-8, added by their weights as separate crystallites, for X-rays (top) and neutrons (bottom). Lines are given a full width of 0.12°, and some strong peaks are labelled, in the conventional cell of ordering F2-1, by the reflection that adds the most at their top.

### Ordering F2-1

DFT's static cell, in P1, has a = 6.795, b = 8.848 and c = 16.659 Å, with α = 98.8°, β = 94.9° and γ = 101.6°. The thermal strain comes from the learned potential's phonons in twelve strained cells. To first order it is the elastic compliance times Σ E·γ/V, where E is a mode's energy with its zero-point part, γ its Grüneisen tensor and V the volume. At 300 K that gives 0.20%, 0.35% and 0.45% along a, b and c. The cell then has a = 6.808, b = 8.879 and c = 16.733 Å, with α = 98.8°, β = 95.2° and γ = 101.3°, which is 1.0% larger in volume. The fractional coordinates are left as DFT's.

#### Thermal motion

An atom of mass m has U = Σ E·e·e*/(m·ω²), averaged over the mesh's wave vectors and summed over the branches, where E is a mode's energy with its zero-point part and e the atom's part of its eigenvector. These come from the learned potential's harmonic phonons, on a mesh of 10×8×4. A finite mesh misses a little of the longest waves' motion. At 300 K the distinct sites have the following, in Å², with B = 8π²U for the mean.

| Element and Wyckoff letter | x | y | z | Least U | Middle | Greatest | Mean U | B |
| --- | --- | --- | --- | --- | --- | --- | --- | --- |
| H a | 0.4753 | 0.9318 | 0.1442 | 0.0180 | 0.0278 | 0.0357 | 0.0271 | 2.14 |
| H a | 0.2957 | 0.2126 | 0.0079 | 0.0160 | 0.0293 | 0.0353 | 0.0269 | 2.12 |
| H a | 0.1738 | 0.4562 | 0.0181 | 0.0200 | 0.0339 | 0.0353 | 0.0298 | 2.35 |
| H a | 0.0223 | 0.8785 | 0.1417 | 0.0203 | 0.0339 | 0.0441 | 0.0328 | 2.59 |
| H a | 0.7946 | 0.2183 | 0.0075 | 0.0184 | 0.0342 | 0.0369 | 0.0298 | 2.36 |
| H a | 0.5332 | 0.4592 | 0.0175 | 0.0202 | 0.0335 | 0.0353 | 0.0297 | 2.34 |
| N a | 0.4634 | 0.8564 | 0.0894 | 0.0093 | 0.0100 | 0.0146 | 0.0113 | 0.89 |
| N a | 0.6784 | 0.0199 | 0.6329 | 0.0070 | 0.0071 | 0.0095 | 0.0078 | 0.62 |
| N a | 0.8494 | 0.8550 | 0.4604 | 0.0075 | 0.0084 | 0.0112 | 0.0090 | 0.71 |
| N a | 0.0125 | 0.3600 | 0.6354 | 0.0071 | 0.0073 | 0.0095 | 0.0079 | 0.63 |
| N a | 0.2957 | 0.1697 | 0.0619 | 0.0092 | 0.0098 | 0.0123 | 0.0105 | 0.83 |
| N a | 0.1889 | 0.1923 | 0.4623 | 0.0071 | 0.0076 | 0.0101 | 0.0083 | 0.65 |
| N a | 0.3495 | 0.6896 | 0.6388 | 0.0070 | 0.0072 | 0.0086 | 0.0076 | 0.60 |
| N a | 0.1434 | 0.4944 | 0.0764 | 0.0097 | 0.0113 | 0.0168 | 0.0126 | 0.99 |
| N a | 0.0162 | 0.5264 | 0.4672 | 0.0081 | 0.0086 | 0.0105 | 0.0091 | 0.72 |
| N a | 0.9768 | 0.8420 | 0.0801 | 0.0096 | 0.0114 | 0.0164 | 0.0125 | 0.98 |
| N a | 0.1763 | 0.0243 | 0.6301 | 0.0069 | 0.0074 | 0.0088 | 0.0077 | 0.61 |
| N a | 0.3509 | 0.8545 | 0.4646 | 0.0070 | 0.0076 | 0.0101 | 0.0083 | 0.65 |
| N a | 0.5127 | 0.3538 | 0.6371 | 0.0067 | 0.0071 | 0.0082 | 0.0073 | 0.58 |
| N a | 0.7947 | 0.1819 | 0.0632 | 0.0097 | 0.0114 | 0.0142 | 0.0118 | 0.93 |
| N a | 0.6856 | 0.1916 | 0.4629 | 0.0077 | 0.0086 | 0.0107 | 0.0090 | 0.71 |
| N a | 0.8415 | 0.6890 | 0.6384 | 0.0071 | 0.0081 | 0.0104 | 0.0085 | 0.67 |
| N a | 0.6091 | 0.4992 | 0.0755 | 0.0093 | 0.0112 | 0.0167 | 0.0124 | 0.98 |
| N a | 0.5173 | 0.5265 | 0.4703 | 0.0067 | 0.0075 | 0.0092 | 0.0078 | 0.61 |
| Mn a | 0.6454 | 0.9803 | 0.5039 | 0.0074 | 0.0085 | 0.0109 | 0.0089 | 0.70 |
| Mn a | 0.7365 | 0.9382 | 0.0457 | 0.0090 | 0.0121 | 0.0214 | 0.0142 | 1.12 |
| Mn a | 0.9741 | 0.3149 | 0.5066 | 0.0076 | 0.0085 | 0.0107 | 0.0089 | 0.70 |
| Mn a | 0.8992 | 0.5979 | 0.0567 | 0.0093 | 0.0110 | 0.0334 | 0.0179 | 1.41 |
| Mn a | 0.1306 | 0.8124 | 0.6733 | 0.0074 | 0.0075 | 0.0171 | 0.0106 | 0.84 |
| Mn a | 0.8107 | 0.6515 | 0.5101 | 0.0070 | 0.0090 | 0.0110 | 0.0090 | 0.71 |
| Sn a | 0.7233 | 0.9005 | 0.8698 | 0.0103 | 0.0302 | 0.0426 | 0.0277 | 2.19 |
| Sn a | 0.7966 | 0.8045 | 0.3278 | 0.0109 | 0.0176 | 0.0190 | 0.0158 | 1.25 |
| Sn a | 0.6455 | 0.8193 | 0.6938 | 0.0056 | 0.0065 | 0.0087 | 0.0069 | 0.55 |
| Sn a | 0.4972 | 0.1806 | 0.8647 | 0.0104 | 0.0206 | 0.0302 | 0.0204 | 1.61 |
| Sn a | 0.0864 | 0.2846 | 0.1344 | 0.0090 | 0.0111 | 0.0125 | 0.0109 | 0.86 |
| Sn a | 0.1449 | 0.1700 | 0.3232 | 0.0106 | 0.0170 | 0.0194 | 0.0157 | 1.24 |
| Sn a | 0.4707 | 0.1429 | 0.6907 | 0.0057 | 0.0064 | 0.0083 | 0.0068 | 0.54 |
| Sn a | 0.3032 | 0.6469 | 0.5101 | 0.0057 | 0.0070 | 0.0080 | 0.0069 | 0.54 |
| Sn a | 0.8256 | 0.5086 | 0.8734 | 0.0110 | 0.0292 | 0.0322 | 0.0241 | 1.91 |
| Sn a | 0.9769 | 0.4833 | 0.3339 | 0.0102 | 0.0151 | 0.0183 | 0.0146 | 1.15 |
| Sn a | 0.8130 | 0.4906 | 0.6958 | 0.0058 | 0.0065 | 0.0087 | 0.0070 | 0.55 |
| Sn a | 0.1356 | 0.9787 | 0.5009 | 0.0059 | 0.0064 | 0.0085 | 0.0069 | 0.55 |
| Sn a | 0.1524 | 0.8323 | 0.8472 | 0.0102 | 0.0275 | 0.0411 | 0.0263 | 2.07 |
| Sn a | 0.2260 | 0.9211 | 0.0198 | 0.0082 | 0.0087 | 0.0108 | 0.0092 | 0.73 |
| Sn a | 0.3209 | 0.7895 | 0.3255 | 0.0103 | 0.0162 | 0.0193 | 0.0152 | 1.20 |
| Sn a | 0.4816 | 0.3120 | 0.5075 | 0.0059 | 0.0066 | 0.0079 | 0.0068 | 0.54 |
| Sn a | 0.0498 | 0.2277 | 0.8634 | 0.0105 | 0.0201 | 0.0257 | 0.0188 | 1.48 |
| Sn a | 0.5920 | 0.2921 | 0.1354 | 0.0090 | 0.0111 | 0.0117 | 0.0106 | 0.84 |
| Sn a | 0.6504 | 0.1605 | 0.3295 | 0.0103 | 0.0168 | 0.0196 | 0.0156 | 1.23 |
| Sn a | 0.9729 | 0.1507 | 0.6886 | 0.0058 | 0.0062 | 0.0088 | 0.0069 | 0.55 |
| Sn a | 0.3831 | 0.5638 | 0.8724 | 0.0110 | 0.0225 | 0.0286 | 0.0207 | 1.64 |
| Sn a | 0.4249 | 0.6394 | 0.1423 | 0.0093 | 0.0104 | 0.0119 | 0.0105 | 0.83 |
| Sn a | 0.4860 | 0.4803 | 0.3332 | 0.0095 | 0.0133 | 0.0166 | 0.0131 | 1.04 |
| Sn a | 0.3043 | 0.4862 | 0.6964 | 0.0060 | 0.0063 | 0.0085 | 0.0070 | 0.55 |

| T (K) | Mean U of H | Mean U of N | Mean U of Mn | Mean U of Sn |
| --- | --- | --- | --- | --- |
| 0 | 0.0183 | 0.0032 | 0.0023 | 0.0018 |
| 100 | 0.0206 | 0.0047 | 0.0044 | 0.0048 |
| 200 | 0.0246 | 0.0069 | 0.0079 | 0.0091 |
| 300 | 0.0293 | 0.0094 | 0.0116 | 0.0135 |
| 400 | 0.0347 | 0.0121 | 0.0153 | 0.0180 |
| 600 | 0.0464 | 0.0175 | 0.0228 | 0.0269 |
| 900 | 0.0653 | 0.0259 | 0.0341 | 0.0403 |

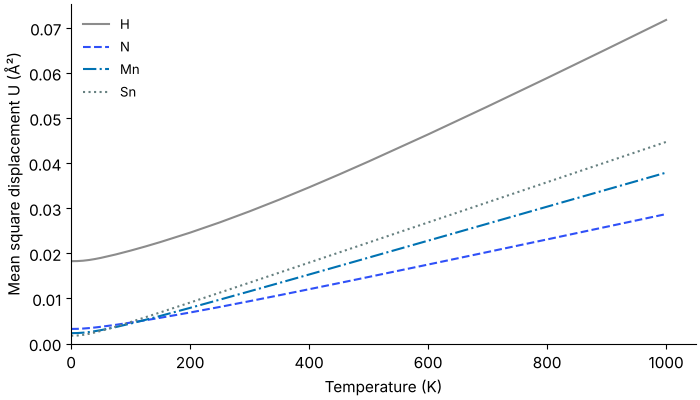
The harmonic mean square displacement along one direction in ordering F2-1, averaged over directions and over each element's atoms. What remains at 0 K is zero-point motion.

#### The strongest X-ray line, worked through

For 0 0 5, d = 3.2815 Å, so 2θ = 27.15° and sin θ/λ = 0.1524 per Å. Each element's sum is over its atoms in the calculated cell of 54, and holds their phases and thermal factors.

| Element | f (electrons) | Sum, real part | Imaginary part |
| --- | --- | --- | --- |
| H | 0.71 | 3.072 | −0.394 |
| N | 5.35 | −3.876 | 14.539 |
| Mn | 20.67 | −3.579 | 1.969 |
| Sn | 43.16 | −14.212 | −1.211 |

Adding f times each sum gives |F| = 709.0 electrons. The line's strength is |F|² times the number of equivalent reflections, 2, times the Lorentz and polarisation factor (1 + cos²2θ)/(sin²θ·cos θ) = 33.5. Neutrons have the same form without the factor 1 + cos²2θ.

#### Lines

From 2θ = 3.1° to 70°, 245 distinct reflections reach 1% of the strongest for X-rays or for neutrons. These are the 150 strongest. Reflections that overlap are listed apart.

| h k l | d (Å) | 2θ (°) | Equivalents | X-ray F (electrons) | X-ray strength (strongest = 100) | Neutron F (fm) | Neutron strength (strongest = 100) |
| --- | --- | --- | --- | --- | --- | --- | --- |
| 0 0 1 | 16.4073 | 5.38 | 2 | 134.0 | 96.6 | 63.0 | 100.0 |
| 0 1 0 | 8.5717 | 10.31 | 2 | 50.1 | 3.6 | 15.7 | 1.7 |
| 0 1 −1 | 8.2096 | 10.77 | 2 | 45.1 | 2.7 | 6.5 | 0.3 |
| 0 0 2 | 8.2037 | 10.78 | 2 | 107.4 | 15.4 | 38.5 | 9.4 |
| 1 0 0 | 6.6233 | 13.36 | 2 | 65.3 | 3.7 | 30.3 | 3.8 |
| 0 1 −2 | 6.5242 | 13.56 | 2 | 101.6 | 8.6 | 31.9 | 4.1 |
| 1 0 −2 | 5.4979 | 16.11 | 2 | 97.7 | 5.6 | 44.6 | 5.7 |
| 0 0 3 | 5.4691 | 16.19 | 2 | 83.0 | 4.0 | 48.3 | 6.6 |
| 0 1 2 | 5.4681 | 16.20 | 2 | 73.6 | 3.2 | 20.6 | 1.2 |
| 0 1 −3 | 5.0265 | 17.63 | 2 | 81.5 | 3.2 | 23.0 | 1.3 |
| 1 −1 2 | 4.8042 | 18.45 | 2 | 96.0 | 4.1 | 30.4 | 2.0 |
| −1 1 2 | 4.7601 | 18.63 | 2 | 91.5 | 3.7 | 25.1 | 1.4 |
| 1 1 −2 | 4.5060 | 19.69 | 2 | 85.4 | 2.8 | 40.9 | 3.2 |
| 1 0 −3 | 4.5006 | 19.71 | 2 | 72.9 | 2.1 | 21.6 | 0.9 |
| 1 1 1 | 4.3673 | 20.32 | 2 | 93.9 | 3.2 | 30.5 | 1.7 |
| 0 0 4 | 4.1018 | 21.65 | 2 | 262.5 | 22.0 | 92.4 | 13.6 |
| 1 1 −3 | 3.9824 | 22.31 | 2 | 106.9 | 3.4 | 25.8 | 1.0 |
| 0 1 −4 | 3.9811 | 22.31 | 2 | 119.5 | 4.3 | 34.8 | 1.8 |
| 0 2 1 | 3.9800 | 22.32 | 2 | 131.8 | 5.2 | 27.9 | 1.2 |
| 0 2 2 | 3.5522 | 25.05 | 2 | 110.2 | 2.9 | 13.9 | 0.2 |
| 0 1 4 | 3.4711 | 25.64 | 2 | 153.6 | 5.3 | 26.8 | 0.8 |
| 1 2 −1 | 3.3566 | 26.53 | 2 | 136.2 | 3.9 | 28.1 | 0.9 |
| −1 1 4 | 3.3499 | 26.59 | 2 | 127.4 | 3.4 | 37.5 | 1.5 |
| 1 0 4 | 3.3082 | 26.93 | 2 | 107.5 | 2.3 | 35.5 | 1.3 |
| 1 1 3 | 3.3024 | 26.98 | 2 | 120.2 | 2.9 | 40.7 | 1.7 |
| 1 2 0 | 3.2914 | 27.07 | 2 | 106.6 | 2.3 | 4.8 | 0.0 |
| 1 2 −2 | 3.2855 | 27.12 | 2 | 161.3 | 5.2 | 34.5 | 1.2 |
| 0 0 5 | 3.2815 | 27.15 | 2 | 709.0 | 100.0 | 173.6 | 31.2 |
| 0 1 −5 | 3.2610 | 27.33 | 2 | 197.5 | 7.7 | 47.4 | 2.3 |
| −2 1 2 | 3.1557 | 28.26 | 2 | 114.5 | 2.4 | 23.1 | 0.5 |
| 0 2 3 | 3.1189 | 28.60 | 2 | 125.8 | 2.8 | 20.5 | 0.4 |
| 1 2 −3 | 3.1016 | 28.76 | 2 | 155.4 | 4.3 | 21.0 | 0.4 |
| 2 0 −3 | 3.0028 | 29.73 | 2 | 112.3 | 2.1 | 18.6 | 0.3 |
| 2 −2 0 | 2.9426 | 30.35 | 2 | 385.3 | 23.3 | 34.4 | 1.0 |
| 2 1 −1 | 2.9296 | 30.49 | 2 | 435.4 | 29.5 | 7.4 | 0.0 |
| 0 3 −1 | 2.9020 | 30.79 | 2 | 363.2 | 20.1 | 39.6 | 1.3 |
| 2 −2 1 | 2.9013 | 30.79 | 2 | 461.9 | 32.5 | 107.4 | 9.4 |
| 0 1 5 | 2.8999 | 30.81 | 2 | 153.7 | 3.6 | 24.3 | 0.5 |
| −2 2 1 | 2.8915 | 30.90 | 2 | 671.2 | 68.0 | 114.8 | 10.7 |
| 2 1 0 | 2.8884 | 30.93 | 2 | 703.1 | 74.4 | 126.8 | 13.0 |
| 2 1 −2 | 2.8795 | 31.03 | 2 | 252.1 | 9.5 | 85.9 | 5.9 |
| 1 −1 5 | 2.8780 | 31.05 | 2 | 139.2 | 2.9 | 28.2 | 0.6 |
| 0 3 −2 | 2.8580 | 31.27 | 2 | 680.6 | 68.1 | 119.3 | 11.3 |
| 0 2 −5 | 2.8579 | 31.27 | 2 | 162.7 | 3.9 | 12.1 | 0.1 |
| 0 3 0 | 2.8572 | 31.28 | 2 | 400.8 | 23.6 | 106.9 | 9.0 |
| 1 2 −4 | 2.8549 | 31.31 | 2 | 163.3 | 3.9 | 25.6 | 0.5 |
| 1 0 5 | 2.8050 | 31.88 | 2 | 130.7 | 2.4 | 20.4 | 0.3 |
| 2 −2 2 | 2.7784 | 32.19 | 2 | 141.1 | 2.8 | 59.5 | 2.7 |
| 2 1 1 | 2.7667 | 32.33 | 2 | 585.4 | 46.9 | 174.7 | 22.7 |
| −2 2 2 | 2.7613 | 32.40 | 2 | 590.7 | 47.6 | 182.7 | 24.7 |
| 2 1 −3 | 2.7512 | 32.52 | 2 | 126.9 | 2.2 | 88.6 | 5.8 |
| 0 3 −3 | 2.7365 | 32.70 | 2 | 580.7 | 45.1 | 178.6 | 23.2 |
| 0 3 1 | 2.7352 | 32.71 | 2 | 69.2 | 0.6 | 66.1 | 3.2 |
| 0 0 6 | 2.7346 | 32.72 | 2 | 744.0 | 73.8 | 74.6 | 4.0 |
| 0 2 4 | 2.7341 | 32.73 | 2 | 164.3 | 3.6 | 30.0 | 0.7 |
| 2 0 3 | 2.6887 | 33.30 | 2 | 130.0 | 2.2 | 16.6 | 0.2 |
| −2 1 4 | 2.6648 | 33.60 | 2 | 137.3 | 2.4 | 25.0 | 0.4 |
| 1 2 3 | 2.6036 | 34.42 | 2 | 176.2 | 3.7 | 24.7 | 0.4 |
| 2 −2 3 | 2.6019 | 34.44 | 2 | 402.1 | 19.3 | 97.0 | 6.2 |
| 2 1 2 | 2.5920 | 34.58 | 2 | 177.3 | 3.7 | 55.0 | 2.0 |
| −2 2 3 | 2.5809 | 34.73 | 2 | 275.1 | 8.9 | 14.6 | 0.1 |
| 2 1 −4 | 2.5729 | 34.84 | 2 | 364.2 | 15.4 | 68.0 | 3.0 |
| 0 3 −4 | 2.5643 | 34.96 | 2 | 220.7 | 5.6 | 29.8 | 0.6 |
| 0 3 2 | 2.5626 | 34.99 | 2 | 421.0 | 20.4 | 73.4 | 3.5 |
| 0 2 −6 | 2.5133 | 35.70 | 2 | 178.0 | 3.5 | 0.9 | 0.0 |
| −1 2 5 | 2.4363 | 36.86 | 2 | 188.6 | 3.7 | 26.1 | 0.4 |
| 2 0 4 | 2.4332 | 36.91 | 2 | 177.8 | 3.2 | 33.4 | 0.6 |
| −2 1 5 | 2.4100 | 37.28 | 2 | 175.5 | 3.1 | 28.2 | 0.5 |
| 2 −2 4 | 2.4021 | 37.41 | 2 | 564.6 | 31.7 | 22.8 | 0.3 |
| 2 1 3 | 2.3941 | 37.54 | 2 | 121.9 | 1.5 | 110.5 | 6.9 |
| −2 2 4 | 2.3800 | 37.77 | 2 | 196.6 | 3.8 | 134.0 | 10.0 |
| 2 1 −5 | 2.3740 | 37.87 | 2 | 626.4 | 38.0 | 49.1 | 1.3 |
| 0 3 −5 | 2.3699 | 37.93 | 2 | 199.2 | 3.8 | 129.3 | 9.3 |
| 0 3 3 | 2.3681 | 37.96 | 2 | 537.4 | 27.8 | 51.6 | 1.5 |
| 1 2 4 | 2.3519 | 38.24 | 2 | 231.3 | 5.1 | 39.7 | 0.9 |
| 0 0 7 | 2.3439 | 38.37 | 2 | 194.9 | 3.6 | 97.7 | 5.2 |
| 2 −1 5 | 2.2762 | 39.56 | 2 | 175.5 | 2.7 | 25.1 | 0.3 |
| 2 0 −6 | 2.2503 | 40.04 | 2 | 160.3 | 2.2 | 13.7 | 0.1 |
| 2 −2 5 | 2.2015 | 40.96 | 2 | 314.0 | 8.0 | 89.7 | 3.9 |
| 2 1 4 | 2.1951 | 41.09 | 2 | 374.8 | 11.4 | 88.3 | 3.7 |
| −2 2 5 | 2.1802 | 41.38 | 2 | 337.4 | 9.1 | 38.4 | 0.7 |
| 2 1 −6 | 2.1758 | 41.47 | 2 | 197.8 | 3.1 | 65.7 | 2.0 |
| 0 3 −6 | 2.1747 | 41.49 | 2 | 336.9 | 9.0 | 73.4 | 2.5 |
| 0 3 4 | 2.1730 | 41.52 | 2 | 285.7 | 6.4 | 70.5 | 2.3 |
| 0 0 8 | 2.0509 | 44.12 | 2 | 164.5 | 1.9 | 102.0 | 4.4 |
| 2 −2 6 | 2.0130 | 45.00 | 2 | 351.6 | 8.2 | 133.0 | 7.2 |
| −2 2 6 | 1.9935 | 45.46 | 2 | 306.0 | 6.0 | 53.8 | 1.2 |
| 0 3 −7 | 1.9910 | 45.52 | 2 | 280.5 | 5.1 | 25.7 | 0.3 |
| 2 1 −7 | 1.9902 | 45.54 | 2 | 436.1 | 12.2 | 168.2 | 11.4 |
| 0 3 5 | 1.9894 | 45.56 | 2 | 322.1 | 6.7 | 149.3 | 8.9 |
| 2 −2 7 | 1.8421 | 49.44 | 2 | 318.7 | 5.4 | 93.7 | 3.1 |
| 2 1 6 | 1.8382 | 49.55 | 2 | 726.7 | 28.0 | 248.3 | 21.4 |
| −2 2 7 | 1.8247 | 49.94 | 2 | 714.1 | 26.6 | 250.8 | 21.6 |
| 0 3 −8 | 1.8241 | 49.96 | 2 | 710.7 | 26.3 | 240.7 | 19.8 |
| 0 3 6 | 1.8227 | 50.00 | 2 | 279.5 | 4.1 | 57.6 | 1.1 |
| 2 1 −8 | 1.8223 | 50.01 | 2 | 228.0 | 2.7 | 74.2 | 1.9 |
| −4 1 1 | 1.7019 | 53.82 | 2 | 819.6 | 29.5 | 239.0 | 17.3 |
| 4 −1 0 | 1.6947 | 54.07 | 2 | 268.4 | 3.1 | 94.2 | 2.7 |
| 2 −2 8 | 1.6903 | 54.22 | 2 | 338.6 | 4.9 | 127.4 | 4.9 |
| 2 1 7 | 1.6872 | 54.33 | 2 | 274.6 | 3.2 | 53.4 | 0.9 |
| 2 −5 1 | 1.6856 | 54.38 | 2 | 848.5 | 30.9 | 256.5 | 19.6 |
| 2 4 −2 | 1.6783 | 54.64 | 2 | 755.9 | 24.2 | 240.2 | 17.1 |
| 0 3 −9 | 1.6755 | 54.74 | 2 | 314.3 | 4.2 | 65.7 | 1.3 |
| −2 2 8 | 1.6749 | 54.76 | 2 | 332.3 | 4.7 | 97.7 | 2.8 |
| 0 3 7 | 1.6742 | 54.79 | 2 | 260.3 | 2.9 | 79.0 | 1.8 |
| 2 1 −9 | 1.6731 | 54.82 | 2 | 237.5 | 2.4 | 77.2 | 1.8 |
| 2 4 0 | 1.6457 | 55.82 | 2 | 69.5 | 0.2 | 84.9 | 2.1 |
| −4 1 5 | 1.5660 | 58.93 | 2 | 68.8 | 0.2 | 97.5 | 2.5 |
| 2 −2 9 | 1.5565 | 59.32 | 2 | 440.9 | 6.8 | 156.4 | 6.4 |
| −2 5 3 | 1.5558 | 59.35 | 2 | 110.0 | 0.4 | 89.4 | 2.1 |
| 2 1 8 | 1.5540 | 59.43 | 2 | 169.8 | 1.0 | 151.8 | 6.0 |
| 0 3 −10 | 1.5443 | 59.84 | 2 | 89.3 | 0.3 | 127.6 | 4.2 |
| 0 3 8 | 1.5431 | 59.89 | 2 | 468.0 | 7.6 | 172.3 | 7.6 |
| −2 2 9 | 1.5430 | 59.90 | 2 | 87.0 | 0.3 | 115.3 | 3.4 |
| 2 1 −10 | 1.5417 | 59.95 | 2 | 458.4 | 7.2 | 180.1 | 8.3 |
| 4 −1 4 | 1.5175 | 61.01 | 2 | 418.8 | 5.8 | 145.3 | 5.3 |
| −4 1 6 | 1.5041 | 61.61 | 2 | 507.2 | 8.3 | 140.0 | 4.8 |
| 2 −5 6 | 1.5031 | 61.66 | 2 | 485.8 | 7.6 | 146.5 | 5.3 |
| 2 4 3 | 1.4970 | 61.94 | 2 | 395.3 | 5.0 | 139.0 | 4.7 |
| −2 5 4 | 1.4957 | 62.00 | 2 | 443.3 | 6.3 | 135.0 | 4.4 |
| 0 0 11 | 1.4916 | 62.19 | 2 | 642.5 | 13.1 | 59.3 | 0.9 |
| 2 4 −7 | 1.4914 | 62.19 | 2 | 474.3 | 7.1 | 135.4 | 4.4 |
| 4 −4 0 | 1.4713 | 63.14 | 2 | 327.6 | 3.3 | 18.1 | 0.1 |
| 4 −4 1 | 1.4667 | 63.36 | 2 | 544.9 | 9.0 | 130.3 | 4.0 |
| 4 2 −1 | 1.4601 | 63.68 | 2 | 315.0 | 3.0 | 87.0 | 1.8 |
| 4 2 −3 | 1.4578 | 63.79 | 2 | 341.9 | 3.5 | 86.1 | 1.7 |
| 4 −1 5 | 1.4519 | 64.08 | 2 | 509.2 | 7.7 | 77.6 | 1.4 |
| 4 −4 2 | 1.4507 | 64.15 | 2 | 360.3 | 3.8 | 155.9 | 5.6 |
| 0 6 −1 | 1.4452 | 64.42 | 2 | 390.5 | 4.5 | 76.6 | 1.4 |
| 4 2 −4 | 1.4398 | 64.69 | 2 | 461.9 | 6.2 | 167.4 | 6.4 |
| 2 −2 10 | 1.4390 | 64.73 | 2 | 336.6 | 3.3 | 66.6 | 1.0 |
| 2 −5 7 | 1.4388 | 64.74 | 2 | 492.0 | 7.0 | 73.9 | 1.2 |
| −4 1 7 | 1.4379 | 64.78 | 2 | 486.8 | 6.9 | 97.5 | 2.2 |
| 2 4 4 | 1.4333 | 65.02 | 2 | 457.8 | 6.0 | 80.0 | 1.5 |
| −2 5 5 | 1.4311 | 65.13 | 2 | 511.4 | 7.5 | 105.7 | 2.5 |
| 0 6 0 | 1.4286 | 65.26 | 2 | 441.0 | 5.6 | 175.0 | 6.9 |
| 0 3 9 | 1.4278 | 65.30 | 2 | 329.2 | 3.1 | 50.0 | 0.6 |
| 2 4 −8 | 1.4274 | 65.32 | 2 | 444.4 | 5.6 | 78.5 | 1.4 |
| 2 1 −11 | 1.4261 | 65.39 | 2 | 397.1 | 4.5 | 44.3 | 0.4 |
| 4 2 1 | 1.4181 | 65.80 | 2 | 324.2 | 2.9 | 85.8 | 1.6 |
| 0 6 −5 | 1.4028 | 66.62 | 2 | 306.3 | 2.6 | 80.7 | 1.4 |
| 4 −1 6 | 1.3843 | 67.62 | 2 | 58.9 | 0.1 | 110.9 | 2.7 |
| 4 2 2 | 1.3834 | 67.67 | 2 | 342.2 | 3.1 | 25.5 | 0.1 |
| −4 4 4 | 1.3806 | 67.83 | 2 | 452.7 | 5.4 | 61.6 | 0.8 |
| 4 2 −6 | 1.3756 | 68.11 | 2 | 187.8 | 0.9 | 134.2 | 3.8 |
| 2 −5 8 | 1.3724 | 68.29 | 2 | 114.1 | 0.3 | 103.1 | 2.3 |
| 0 6 −6 | 1.3683 | 68.52 | 2 | 410.4 | 4.3 | 36.6 | 0.3 |
| 0 6 2 | 1.3676 | 68.56 | 2 | 46.9 | 0.1 | 113.0 | 2.7 |
| 2 4 5 | 1.3676 | 68.56 | 2 | 63.3 | 0.1 | 101.1 | 2.2 |
| 4 −4 5 | 1.3474 | 69.73 | 2 | 299.8 | 2.2 | 108.0 | 2.4 |

### Ordering F2-8

DFT's static cell, in P1, has a = 6.796, b = 8.845 and c = 16.711 Å, with α = 98.2°, β = 96.5° and γ = 101.7°. The thermal strain comes from the learned potential's phonons in twelve strained cells. To first order it is the elastic compliance times Σ E·γ/V, where E is a mode's energy with its zero-point part, γ its Grüneisen tensor and V the volume. At 300 K that gives 0.15%, 0.47% and 0.57% along a, b and c. The cell then has a = 6.806, b = 8.886 and c = 16.807 Å, with α = 98.8°, β = 96.2° and γ = 101.3°, which is 1.2% larger in volume. The fractional coordinates are left as DFT's.

#### Thermal motion

An atom of mass m has U = Σ E·e·e*/(m·ω²), averaged over the mesh's wave vectors and summed over the branches, where E is a mode's energy with its zero-point part and e the atom's part of its eigenvector. These come from the learned potential's harmonic phonons, on a mesh of 10×8×4. A finite mesh misses a little of the longest waves' motion. At 300 K the distinct sites have the following, in Å², with B = 8π²U for the mean.

| Element and Wyckoff letter | x | y | z | Least U | Middle | Greatest | Mean U | B |
| --- | --- | --- | --- | --- | --- | --- | --- | --- |
| H a | 0.5737 | 0.9423 | 0.1428 | 0.0182 | 0.0280 | 0.0384 | 0.0282 | 2.23 |
| H a | 0.3260 | 0.2241 | 0.0098 | 0.0192 | 0.0334 | 0.0380 | 0.0302 | 2.38 |
| H a | 0.2145 | 0.4718 | 0.0174 | 0.0207 | 0.0337 | 0.0361 | 0.0302 | 2.38 |
| H a | 0.9951 | 0.8908 | 0.1414 | 0.0211 | 0.0345 | 0.0491 | 0.0349 | 2.76 |
| H a | 0.8275 | 0.2305 | 0.0065 | 0.0165 | 0.0296 | 0.0356 | 0.0272 | 2.15 |
| H a | 0.5722 | 0.4630 | 0.0173 | 0.0205 | 0.0340 | 0.0351 | 0.0299 | 2.36 |
| N a | 0.5211 | 0.8675 | 0.0880 | 0.0096 | 0.0106 | 0.0154 | 0.0119 | 0.94 |
| N a | 0.6624 | 0.0203 | 0.6312 | 0.0069 | 0.0076 | 0.0094 | 0.0080 | 0.63 |
| N a | 0.8224 | 0.8495 | 0.4646 | 0.0071 | 0.0079 | 0.0102 | 0.0084 | 0.66 |
| N a | 0.9991 | 0.3497 | 0.6357 | 0.0069 | 0.0072 | 0.0088 | 0.0076 | 0.60 |
| N a | 0.3325 | 0.1880 | 0.0656 | 0.0100 | 0.0108 | 0.0153 | 0.0120 | 0.95 |
| N a | 0.1560 | 0.1867 | 0.4617 | 0.0079 | 0.0087 | 0.0112 | 0.0092 | 0.73 |
| N a | 0.3239 | 0.6844 | 0.6363 | 0.0072 | 0.0079 | 0.0102 | 0.0084 | 0.67 |
| N a | 0.1866 | 0.5106 | 0.0753 | 0.0093 | 0.0122 | 0.0177 | 0.0131 | 1.03 |
| N a | 0.9894 | 0.5238 | 0.4669 | 0.0070 | 0.0078 | 0.0095 | 0.0081 | 0.64 |
| N a | 0.9922 | 0.8551 | 0.0799 | 0.0096 | 0.0123 | 0.0175 | 0.0132 | 1.04 |
| N a | 0.1610 | 0.0131 | 0.6325 | 0.0071 | 0.0072 | 0.0097 | 0.0080 | 0.63 |
| N a | 0.3216 | 0.8524 | 0.4605 | 0.0078 | 0.0085 | 0.0113 | 0.0092 | 0.73 |
| N a | 0.4979 | 0.3510 | 0.6363 | 0.0071 | 0.0075 | 0.0095 | 0.0080 | 0.63 |
| N a | 0.8316 | 0.1864 | 0.0602 | 0.0095 | 0.0098 | 0.0124 | 0.0106 | 0.83 |
| N a | 0.6619 | 0.1876 | 0.4619 | 0.0072 | 0.0078 | 0.0103 | 0.0084 | 0.67 |
| N a | 0.8347 | 0.6838 | 0.6397 | 0.0071 | 0.0073 | 0.0090 | 0.0078 | 0.62 |
| N a | 0.6547 | 0.5051 | 0.0744 | 0.0099 | 0.0117 | 0.0174 | 0.0130 | 1.02 |
| N a | 0.4903 | 0.5198 | 0.4720 | 0.0082 | 0.0086 | 0.0102 | 0.0090 | 0.71 |
| Mn a | 0.6156 | 0.8051 | 0.6722 | 0.0075 | 0.0079 | 0.0151 | 0.0102 | 0.80 |
| Mn a | 0.2856 | 0.6475 | 0.5090 | 0.0071 | 0.0091 | 0.0111 | 0.0091 | 0.72 |
| Mn a | 0.9420 | 0.6114 | 0.0558 | 0.0094 | 0.0112 | 0.0373 | 0.0193 | 1.52 |
| Mn a | 0.1191 | 0.9758 | 0.5033 | 0.0073 | 0.0086 | 0.0113 | 0.0091 | 0.72 |
| Mn a | 0.2669 | 0.9462 | 0.0446 | 0.0091 | 0.0112 | 0.0276 | 0.0160 | 1.26 |
| Mn a | 0.4484 | 0.3061 | 0.5082 | 0.0076 | 0.0085 | 0.0106 | 0.0089 | 0.70 |
| Sn a | 0.6117 | 0.9745 | 0.5020 | 0.0060 | 0.0067 | 0.0089 | 0.0072 | 0.57 |
| Sn a | 0.7182 | 0.8799 | 0.8461 | 0.0103 | 0.0391 | 0.0648 | 0.0381 | 3.01 |
| Sn a | 0.7583 | 0.9361 | 0.0188 | 0.0083 | 0.0091 | 0.0107 | 0.0093 | 0.74 |
| Sn a | 0.7483 | 0.7853 | 0.3248 | 0.0104 | 0.0147 | 0.0207 | 0.0153 | 1.21 |
| Sn a | 0.9579 | 0.3097 | 0.5060 | 0.0061 | 0.0068 | 0.0085 | 0.0071 | 0.56 |
| Sn a | 0.5024 | 0.1712 | 0.8648 | 0.0106 | 0.0245 | 0.0395 | 0.0249 | 1.96 |
| Sn a | 0.1328 | 0.3012 | 0.1353 | 0.0088 | 0.0113 | 0.0132 | 0.0111 | 0.88 |
| Sn a | 0.1112 | 0.1588 | 0.3284 | 0.0108 | 0.0169 | 0.0202 | 0.0160 | 1.26 |
| Sn a | 0.4592 | 0.1421 | 0.6899 | 0.0059 | 0.0063 | 0.0089 | 0.0070 | 0.55 |
| Sn a | 0.8272 | 0.5014 | 0.8749 | 0.0120 | 0.0350 | 0.0380 | 0.0283 | 2.24 |
| Sn a | 0.9403 | 0.4802 | 0.3294 | 0.0103 | 0.0144 | 0.0204 | 0.0150 | 1.19 |
| Sn a | 0.7947 | 0.4801 | 0.6969 | 0.0061 | 0.0065 | 0.0092 | 0.0073 | 0.57 |
| Sn a | 0.1635 | 0.8322 | 0.8710 | 0.0110 | 0.0338 | 0.0726 | 0.0392 | 3.09 |
| Sn a | 0.2809 | 0.7989 | 0.3281 | 0.0108 | 0.0172 | 0.0203 | 0.0161 | 1.27 |
| Sn a | 0.1348 | 0.8131 | 0.6947 | 0.0058 | 0.0065 | 0.0098 | 0.0074 | 0.58 |
| Sn a | 0.0524 | 0.2183 | 0.8657 | 0.0106 | 0.0244 | 0.0281 | 0.0210 | 1.66 |
| Sn a | 0.6309 | 0.2984 | 0.1346 | 0.0089 | 0.0107 | 0.0122 | 0.0106 | 0.84 |
| Sn a | 0.6154 | 0.1654 | 0.3238 | 0.0107 | 0.0175 | 0.0183 | 0.0155 | 1.22 |
| Sn a | 0.9614 | 0.1391 | 0.6906 | 0.0058 | 0.0066 | 0.0086 | 0.0070 | 0.55 |
| Sn a | 0.7806 | 0.6424 | 0.5110 | 0.0058 | 0.0072 | 0.0082 | 0.0071 | 0.56 |
| Sn a | 0.3794 | 0.5527 | 0.8688 | 0.0111 | 0.0297 | 0.0322 | 0.0243 | 1.92 |
| Sn a | 0.4795 | 0.6496 | 0.1409 | 0.0101 | 0.0112 | 0.0128 | 0.0114 | 0.90 |
| Sn a | 0.4376 | 0.4755 | 0.3394 | 0.0098 | 0.0137 | 0.0156 | 0.0130 | 1.03 |
| Sn a | 0.3033 | 0.4853 | 0.6932 | 0.0059 | 0.0066 | 0.0092 | 0.0072 | 0.57 |

| T (K) | Mean U of H | Mean U of N | Mean U of Mn | Mean U of Sn |
| --- | --- | --- | --- | --- |
| 0 | 0.0183 | 0.0033 | 0.0023 | 0.0018 |
| 100 | 0.0209 | 0.0047 | 0.0046 | 0.0054 |
| 200 | 0.0251 | 0.0071 | 0.0082 | 0.0103 |
| 300 | 0.0301 | 0.0097 | 0.0121 | 0.0153 |
| 400 | 0.0357 | 0.0124 | 0.0160 | 0.0203 |
| 600 | 0.0479 | 0.0180 | 0.0238 | 0.0304 |
| 900 | 0.0676 | 0.0267 | 0.0356 | 0.0455 |

#### The strongest X-ray line, worked through

For 0 0 5, d = 3.2871 Å, so 2θ = 27.11° and sin θ/λ = 0.1521 per Å. Each element's sum is over its atoms in the calculated cell of 54, and holds their phases and thermal factors.

| Element | f (electrons) | Sum, real part | Imaginary part |
| --- | --- | --- | --- |
| H | 0.71 | 3.024 | −0.383 |
| N | 5.35 | −3.787 | 14.590 |
| Mn | 20.68 | −3.498 | 1.979 |
| Sn | 43.18 | −14.199 | −1.250 |

Adding f times each sum gives |F| = 706.5 electrons. The line's strength is |F|² times the number of equivalent reflections, 2, times the Lorentz and polarisation factor (1 + cos²2θ)/(sin²θ·cos θ) = 33.6. Neutrons have the same form without the factor 1 + cos²2θ.

#### Lines

From 2θ = 3.1° to 70°, 245 distinct reflections reach 1% of the strongest for X-rays or for neutrons. These are the 150 strongest. Reflections that overlap are listed apart.

| h k l | d (Å) | 2θ (°) | Equivalents | X-ray F (electrons) | X-ray strength (strongest = 100) | Neutron F (fm) | Neutron strength (strongest = 100) |
| --- | --- | --- | --- | --- | --- | --- | --- |
| 0 0 1 | 16.4353 | 5.37 | 2 | 134.6 | 98.1 | 63.0 | 100.0 |
| 0 1 0 | 8.5717 | 10.31 | 2 | 50.8 | 3.8 | 15.9 | 1.7 |
| 0 1 −1 | 8.2308 | 10.74 | 2 | 48.2 | 3.1 | 7.0 | 0.3 |
| 0 0 2 | 8.2177 | 10.76 | 2 | 106.4 | 15.2 | 38.7 | 9.5 |
| 0 1 1 | 7.0953 | 12.47 | 2 | 48.6 | 2.4 | 9.4 | 0.4 |
| 1 0 0 | 6.6048 | 13.39 | 2 | 53.7 | 2.5 | 20.9 | 1.8 |
| 0 1 −2 | 6.5490 | 13.51 | 2 | 95.8 | 7.8 | 30.3 | 3.7 |
| 1 0 −1 | 6.4570 | 13.70 | 2 | 64.7 | 3.4 | 27.1 | 2.9 |
| 1 0 −2 | 5.5513 | 15.95 | 2 | 64.8 | 2.5 | 30.3 | 2.7 |
| 1 −1 1 | 5.5329 | 16.01 | 2 | 77.1 | 3.6 | 30.4 | 2.7 |
| 0 0 3 | 5.4784 | 16.17 | 2 | 83.0 | 4.0 | 48.3 | 6.6 |
| 0 1 2 | 5.4619 | 16.22 | 2 | 73.3 | 3.1 | 20.5 | 1.2 |
| 0 1 −3 | 5.0459 | 17.56 | 2 | 83.8 | 3.5 | 25.1 | 1.5 |
| 1 1 −1 | 4.8392 | 18.32 | 2 | 73.8 | 2.5 | 25.6 | 1.4 |
| 1 0 2 | 4.8217 | 18.39 | 2 | 100.6 | 4.6 | 36.3 | 2.9 |
| 0 0 4 | 4.1088 | 21.61 | 2 | 261.6 | 22.1 | 91.9 | 13.5 |
| 0 1 −4 | 3.9956 | 22.23 | 2 | 123.0 | 4.6 | 33.6 | 1.7 |
| 0 2 1 | 3.9764 | 22.34 | 2 | 138.7 | 5.8 | 29.3 | 1.3 |
| −1 2 1 | 3.8289 | 23.21 | 2 | 109.2 | 3.3 | 42.3 | 2.5 |
| 1 1 2 | 3.7964 | 23.41 | 2 | 97.9 | 2.6 | 26.0 | 0.9 |
| 1 0 −4 | 3.7373 | 23.79 | 2 | 101.0 | 2.7 | 27.6 | 1.0 |
| 0 2 2 | 3.5477 | 25.08 | 2 | 103.1 | 2.5 | 11.9 | 0.2 |
| 1 1 −4 | 3.4782 | 25.59 | 2 | 114.1 | 2.9 | 33.1 | 1.3 |
| 0 1 4 | 3.4700 | 25.65 | 2 | 164.3 | 6.1 | 28.6 | 0.9 |
| 1 2 −1 | 3.3588 | 26.52 | 2 | 156.8 | 5.2 | 29.9 | 1.0 |
| 0 0 5 | 3.2871 | 27.11 | 2 | 706.5 | 100.0 | 173.2 | 31.0 |
| 1 2 0 | 3.2848 | 27.13 | 2 | 159.8 | 5.1 | 45.5 | 2.1 |
| 1 0 4 | 3.2841 | 27.13 | 2 | 149.1 | 4.4 | 54.8 | 3.1 |
| 0 1 −5 | 3.2720 | 27.23 | 2 | 193.7 | 7.4 | 48.4 | 2.4 |
| 2 0 1 | 3.1516 | 28.29 | 2 | 124.1 | 2.8 | 23.9 | 0.5 |
| 1 2 −3 | 3.1194 | 28.59 | 2 | 142.4 | 3.6 | 11.5 | 0.1 |
| 0 2 3 | 3.1149 | 28.64 | 2 | 133.1 | 3.2 | 21.1 | 0.4 |
| 2 0 −3 | 3.0266 | 29.49 | 2 | 123.2 | 2.5 | 14.1 | 0.2 |
| 2 −2 0 | 2.9424 | 30.35 | 2 | 468.1 | 34.5 | 8.4 | 0.1 |
| 2 1 −1 | 2.9299 | 30.49 | 2 | 339.6 | 18.0 | 40.6 | 1.4 |
| 0 3 −1 | 2.9045 | 30.76 | 2 | 358.2 | 19.6 | 34.8 | 1.0 |
| 0 1 5 | 2.8999 | 30.81 | 2 | 158.2 | 3.8 | 23.7 | 0.5 |
| −2 2 1 | 2.8986 | 30.82 | 2 | 682.8 | 71.0 | 116.4 | 11.0 |
| 2 −2 1 | 2.8942 | 30.87 | 2 | 314.9 | 15.1 | 92.5 | 6.9 |
| 2 1 −2 | 2.8896 | 30.92 | 2 | 433.6 | 28.4 | 101.9 | 8.4 |
| 2 1 0 | 2.8793 | 31.03 | 2 | 625.2 | 58.6 | 109.3 | 9.6 |
| 0 2 −5 | 2.8691 | 31.15 | 2 | 176.8 | 4.7 | 13.9 | 0.2 |
| 0 3 −2 | 2.8631 | 31.22 | 2 | 735.7 | 80.2 | 132.7 | 14.0 |
| 0 3 0 | 2.8572 | 31.28 | 2 | 347.0 | 17.8 | 104.3 | 8.6 |
| 1 1 4 | 2.8376 | 31.50 | 2 | 143.1 | 3.0 | 27.0 | 0.6 |
| −2 2 2 | 2.7740 | 32.24 | 2 | 616.8 | 52.6 | 185.8 | 25.7 |
| 2 1 −3 | 2.7688 | 32.31 | 2 | 131.3 | 2.4 | 60.3 | 2.7 |
| 2 −2 2 | 2.7664 | 32.33 | 2 | 176.3 | 4.3 | 85.6 | 5.4 |
| 2 1 1 | 2.7508 | 32.52 | 2 | 622.8 | 52.6 | 185.0 | 25.1 |
| 0 3 −3 | 2.7436 | 32.61 | 2 | 538.8 | 39.1 | 166.3 | 20.2 |
| 0 0 6 | 2.7392 | 32.67 | 2 | 741.4 | 73.9 | 73.1 | 3.9 |
| 0 3 1 | 2.7333 | 32.74 | 2 | 25.8 | 0.1 | 69.4 | 3.5 |
| 0 2 4 | 2.7309 | 32.77 | 2 | 149.0 | 3.0 | 29.1 | 0.6 |
| −2 1 4 | 2.6890 | 33.29 | 2 | 132.1 | 2.3 | 18.0 | 0.2 |
| 1 0 −6 | 2.6692 | 33.55 | 2 | 143.3 | 2.6 | 34.2 | 0.8 |
| 1 −2 5 | 2.6510 | 33.78 | 2 | 135.6 | 2.3 | 37.6 | 1.0 |
| 1 2 −5 | 2.6125 | 34.30 | 2 | 149.6 | 2.7 | 34.3 | 0.8 |
| −2 2 3 | 2.5969 | 34.51 | 2 | 191.2 | 4.4 | 42.0 | 1.2 |
| 2 1 −4 | 2.5948 | 34.54 | 2 | 400.3 | 19.1 | 94.1 | 5.8 |
| 2 −2 3 | 2.5876 | 34.64 | 2 | 358.6 | 15.2 | 79.7 | 4.1 |
| 2 1 2 | 2.5726 | 34.85 | 2 | 250.4 | 7.3 | 10.5 | 0.1 |
| 0 3 −4 | 2.5725 | 34.85 | 2 | 190.0 | 4.2 | 45.1 | 1.3 |
| 0 3 2 | 2.5598 | 35.03 | 2 | 431.3 | 21.5 | 63.7 | 2.6 |
| 0 2 −6 | 2.5230 | 35.55 | 2 | 162.8 | 3.0 | 5.9 | 0.0 |
| −1 1 6 | 2.4875 | 36.08 | 2 | 150.0 | 2.4 | 13.4 | 0.1 |
| −2 1 5 | 2.4333 | 36.91 | 2 | 179.4 | 3.3 | 31.1 | 0.6 |
| 2 0 4 | 2.4109 | 37.27 | 2 | 168.7 | 2.9 | 26.4 | 0.4 |
| 2 1 −5 | 2.3973 | 37.49 | 2 | 554.0 | 30.5 | 21.3 | 0.3 |
| −2 2 4 | 2.3972 | 37.49 | 2 | 165.7 | 2.7 | 117.5 | 7.8 |
| 2 −2 4 | 2.3874 | 37.65 | 2 | 637.6 | 40.1 | 36.1 | 0.7 |
| 0 3 −5 | 2.3784 | 37.79 | 2 | 175.7 | 3.0 | 119.8 | 8.0 |
| 2 1 3 | 2.3740 | 37.87 | 2 | 179.8 | 3.1 | 132.9 | 9.8 |
| 0 3 3 | 2.3651 | 38.02 | 2 | 536.8 | 27.8 | 65.2 | 2.3 |
| 0 0 7 | 2.3479 | 38.30 | 2 | 190.8 | 3.5 | 98.3 | 5.2 |
| 2 0 −6 | 2.2746 | 39.59 | 2 | 177.4 | 2.8 | 21.7 | 0.2 |
| 2 1 −6 | 2.1985 | 41.02 | 2 | 264.1 | 5.7 | 98.3 | 4.6 |
| −2 2 5 | 2.1971 | 41.05 | 2 | 387.6 | 12.2 | 71.9 | 2.5 |
| 2 −2 5 | 2.1877 | 41.23 | 2 | 193.6 | 3.0 | 77.9 | 2.9 |
| 0 3 −6 | 2.1830 | 41.33 | 2 | 328.9 | 8.7 | 92.6 | 4.1 |
| 2 1 4 | 2.1761 | 41.46 | 2 | 316.2 | 8.0 | 34.7 | 0.6 |
| 0 3 4 | 2.1701 | 41.58 | 2 | 328.0 | 8.5 | 55.9 | 1.5 |
| 1 2 −7 | 2.1326 | 42.35 | 2 | 193.5 | 2.8 | 19.0 | 0.2 |
| 0 0 8 | 2.0544 | 44.04 | 2 | 163.5 | 1.9 | 101.0 | 4.3 |
| 2 1 −7 | 2.0113 | 45.04 | 2 | 288.7 | 5.5 | 117.5 | 5.6 |
| −2 2 6 | 2.0093 | 45.09 | 2 | 184.9 | 2.3 | 17.1 | 0.1 |
| 2 −2 6 | 2.0006 | 45.29 | 2 | 427.6 | 11.9 | 160.1 | 10.3 |
| 0 3 −7 | 1.9987 | 45.34 | 2 | 246.3 | 3.9 | 40.6 | 0.7 |
| 2 1 5 | 1.9907 | 45.53 | 2 | 294.6 | 5.6 | 56.1 | 1.3 |
| 0 3 5 | 1.9869 | 45.62 | 2 | 363.3 | 8.5 | 162.3 | 10.5 |
| 1 2 −8 | 1.9329 | 46.97 | 2 | 195.6 | 2.3 | 32.2 | 0.4 |
| 2 1 −8 | 1.8415 | 49.46 | 2 | 280.8 | 4.2 | 85.9 | 2.6 |
| −2 2 7 | 1.8391 | 49.52 | 2 | 752.7 | 30.2 | 255.8 | 22.7 |
| 2 −2 7 | 1.8314 | 49.75 | 2 | 254.9 | 3.4 | 82.7 | 2.4 |
| 0 3 −8 | 1.8313 | 49.75 | 2 | 689.6 | 25.1 | 231.0 | 18.3 |
| 2 1 6 | 1.8230 | 49.99 | 2 | 710.2 | 26.3 | 249.3 | 21.2 |
| 0 3 6 | 1.8206 | 50.06 | 2 | 295.1 | 4.5 | 50.3 | 0.9 |
| −4 1 1 | 1.7014 | 53.84 | 2 | 828.9 | 30.2 | 243.8 | 18.0 |
| −4 1 2 | 1.6939 | 54.10 | 2 | 244.3 | 2.6 | 86.1 | 2.2 |
| 2 1 −9 | 1.6903 | 54.22 | 2 | 291.4 | 3.7 | 124.2 | 4.6 |
| −2 2 8 | 1.6879 | 54.31 | 2 | 271.7 | 3.2 | 54.7 | 0.9 |
| 2 −5 1 | 1.6865 | 54.36 | 2 | 827.8 | 29.5 | 254.1 | 19.2 |
| 0 3 −9 | 1.6820 | 54.51 | 2 | 306.5 | 4.0 | 58.7 | 1.0 |
| 2 −2 8 | 1.6811 | 54.55 | 2 | 279.6 | 3.3 | 98.6 | 2.9 |
| 2 4 −2 | 1.6794 | 54.60 | 2 | 749.3 | 23.9 | 234.5 | 16.2 |
| 2 −5 0 | 1.6775 | 54.67 | 2 | 242.4 | 2.5 | 78.2 | 1.8 |
| 2 1 7 | 1.6740 | 54.79 | 2 | 325.0 | 4.5 | 98.4 | 2.8 |
| 0 3 7 | 1.6726 | 54.85 | 2 | 251.9 | 2.7 | 61.7 | 1.1 |
| 2 4 −1 | 1.6691 | 54.97 | 2 | 228.1 | 2.2 | 94.5 | 2.6 |
| 2 1 −10 | 1.5570 | 59.30 | 2 | 484.8 | 8.3 | 159.4 | 6.6 |
| −2 2 9 | 1.5546 | 59.40 | 2 | 166.1 | 1.0 | 148.8 | 5.7 |
| 0 3 −10 | 1.5501 | 59.59 | 2 | 113.4 | 0.5 | 132.9 | 4.5 |
| 2 −2 9 | 1.5486 | 59.66 | 2 | 469.7 | 7.7 | 175.1 | 7.9 |
| 2 1 8 | 1.5426 | 59.91 | 2 | 86.0 | 0.3 | 111.4 | 3.2 |
| 0 3 8 | 1.5418 | 59.95 | 2 | 433.1 | 6.5 | 176.3 | 7.9 |
| −4 1 6 | 1.5163 | 61.06 | 2 | 412.5 | 5.6 | 145.7 | 5.3 |
| 4 −1 4 | 1.5058 | 61.53 | 2 | 515.7 | 8.7 | 145.3 | 5.2 |
| 2 4 −7 | 1.5012 | 61.74 | 2 | 448.9 | 6.5 | 128.5 | 4.0 |
| 2 −5 6 | 1.5011 | 61.75 | 2 | 530.6 | 9.1 | 142.7 | 5.0 |
| −2 5 4 | 1.4999 | 61.80 | 2 | 365.2 | 4.3 | 135.7 | 4.5 |
| 0 0 11 | 1.4941 | 62.07 | 2 | 633.4 | 12.8 | 61.9 | 0.9 |
| 2 4 3 | 1.4899 | 62.27 | 2 | 399.2 | 5.1 | 113.2 | 3.1 |
| 4 −4 0 | 1.4712 | 63.15 | 2 | 288.7 | 2.6 | 78.0 | 1.4 |
| −4 4 1 | 1.4659 | 63.40 | 2 | 333.4 | 3.4 | 104.5 | 2.6 |
| 4 −4 1 | 1.4648 | 63.45 | 2 | 478.8 | 7.0 | 107.1 | 2.7 |
| 4 2 −3 | 1.4605 | 63.66 | 2 | 463.5 | 6.5 | 128.7 | 3.9 |
| −4 1 7 | 1.4508 | 64.14 | 2 | 510.0 | 7.7 | 74.5 | 1.3 |
| 4 −4 2 | 1.4471 | 64.32 | 2 | 382.3 | 4.3 | 163.4 | 6.1 |
| 0 6 −1 | 1.4458 | 64.39 | 2 | 301.2 | 2.7 | 58.4 | 0.8 |
| 4 2 −4 | 1.4448 | 64.44 | 2 | 385.5 | 4.4 | 144.5 | 4.8 |
| 4 −1 5 | 1.4398 | 64.69 | 2 | 474.8 | 6.6 | 86.2 | 1.7 |
| 2 1 −11 | 1.4398 | 64.69 | 2 | 291.3 | 2.5 | 78.5 | 1.4 |
| 2 4 −8 | 1.4377 | 64.79 | 2 | 408.9 | 4.9 | 80.6 | 1.5 |
| 2 −5 7 | 1.4367 | 64.84 | 2 | 409.0 | 4.9 | 66.4 | 1.0 |
| −2 5 5 | 1.4355 | 64.91 | 2 | 566.5 | 9.3 | 102.0 | 2.4 |
| 2 −2 10 | 1.4322 | 65.07 | 2 | 359.5 | 3.7 | 45.6 | 0.5 |
| 0 6 0 | 1.4286 | 65.26 | 2 | 500.3 | 7.2 | 183.7 | 7.6 |
| 0 3 9 | 1.4268 | 65.35 | 2 | 379.9 | 4.1 | 44.3 | 0.4 |
| 2 4 4 | 1.4258 | 65.40 | 2 | 506.6 | 7.3 | 119.5 | 3.2 |
| −4 4 3 | 1.4224 | 65.58 | 2 | 325.1 | 3.0 | 83.8 | 1.6 |
| 4 2 1 | 1.4116 | 66.14 | 2 | 299.4 | 2.5 | 39.1 | 0.3 |
| 0 6 −5 | 1.4058 | 66.45 | 2 | 338.8 | 3.2 | 92.2 | 1.9 |
| −4 4 4 | 1.3870 | 67.47 | 2 | 341.1 | 3.1 | 42.4 | 0.4 |
| −4 1 8 | 1.3833 | 67.68 | 2 | 55.6 | 0.1 | 109.3 | 2.6 |
| 4 −4 4 | 1.3832 | 67.68 | 2 | 213.4 | 1.2 | 134.2 | 3.9 |
| 4 2 2 | 1.3754 | 68.12 | 2 | 407.8 | 4.4 | 69.7 | 1.0 |
| 2 4 −9 | 1.3720 | 68.31 | 2 | 28.9 | 0.0 | 104.8 | 2.3 |
| 0 6 −6 | 1.3718 | 68.32 | 2 | 381.6 | 3.8 | 14.7 | 0.0 |
| 2 −5 8 | 1.3704 | 68.40 | 2 | 164.6 | 0.7 | 106.9 | 2.4 |
| 0 6 2 | 1.3667 | 68.61 | 2 | 69.4 | 0.1 | 119.0 | 3.0 |
| −4 4 5 | 1.3450 | 69.88 | 2 | 313.7 | 2.4 | 71.8 | 1.1 |

### Limits

As a test, six supercells were drawn from the harmonic phonons' own distribution of displacements, with zero-point motion. This is the rms force that the harmonic constants miss in them, as a share of the whole, at the first of 100, 300 and 600 K where it passes 40%. The test's supercell is smaller than the phonons', and has harmonic constants of its own. A large share need not shift an element's mean frequency much.

| T (K) | All atoms of ordering F2-1 | H | N | Mn | Sn |
| --- | --- | --- | --- | --- | --- |
| 100 | 40% | 44% | 40% | 20% | 20% |
| 600 | 43% | 48% | 43% | 30% | 37% |

| T (K) | All atoms of ordering F2-8 | H | N | Mn | Sn |
| --- | --- | --- | --- | --- | --- |
| 100 | 38% | 42% | 38% | 19% | 21% |
| 600 | 40% | 46% | 40% | 33% | 34% |

Texture, absorption, anomalous scattering and diffuse scattering are left out. Each ordering is periodic, so lines that come only from its order would be weaker, broader or absent in a disordered sample. The neutron pattern is the nuclei's alone, with no magnetic lines. With the force constants interpolated between the supercell's own wave vectors, ordering F2-1 has imaginary modes down to 1.39i THz, which are left out of any sum that meets them. At q = (−2/5, −1/10, −1/10) in the conventional cell's reciprocal axes, interpolation gives 1.39i THz, and a supercell that holds that wave vector gives 1.40i THz. So the structure may distort when cold, and values that hang on the lowest modes are unsure. With the force constants interpolated between the supercell's own wave vectors, ordering F2-8 has imaginary modes down to 1.35i THz, which are left out of any sum that meets them. At q = (1/3, 1/6, −1/3) in the conventional cell's reciprocal axes, interpolation gives 1.35i THz, and a supercell that holds that wave vector gives 1.34i THz. So the structure may distort when cold, and values that hang on the lowest modes are unsure. In ordering F2-1 43% of the rms force at 600 K isn't harmonic, so its values at that temperature and above are rough. For H in ordering F2-1 44% of the rms force isn't harmonic at 100 K, so that element's motion is rough from there. In ordering F2-8 40% of the rms force at 600 K isn't harmonic, so its values at that temperature and above are rough. For H in ordering F2-8 42% of the rms force isn't harmonic at 100 K, so that element's motion is rough from there. No separate long-range electric term is added to the phonons, so the splitting of longitudinal from transverse optical modes is missing at Γ and rough near it. Ordinary hydrogen gives neutrons a large incoherent background, and the deuteride's strengths would differ. Fluorescence from Mn would raise the background at this wavelength (copper Kα₁).

DFT did not finish relaxing ordering F2-1, so its peaks' angles, and their shifts in the learned potential's cell, are for a cell that isn't at DFT's minimum.

## Local structure and the atoms' vibrations of polymorph F2

The phonons here are calculated in the learned interatomic potential that was used for the structure search.

Total scattering and X-ray absorption fine structure see distances between atoms, blurred by vibration. Neighbours tend to move together, so the blur is less than their separate motions would give. For two atoms joined by the unit vector d, the mean square relative displacement is σ² = d·U₁·d + d·U₂·d − 2⟨(d·u₁)(d·u₂)⟩, where U is an atom's own mean square displacement and the last term is summed over all the phonons with their phases.

Polymorph F2 is an ensemble of orderings. This covers ordering F2-1 (P1, 54 atoms) and ordering F2-8 (P1, 54 atoms), which stand for 88% and 12% of its weight at 300 K, each for itself and for any uncalculated orderings that are assigned to it.

### Ordering F2-1

The phonons are the learned potential's, from a supercell of 2592 atoms and a mesh of 10×8×4 wave vectors. Distances are those of its static structure, with no thermal expansion.

#### Near contacts

Each row is a set of contacts that symmetry makes equal, in the first shell of its two elements. Two elements are listed if their shortest distance is within 1.25 times the larger of their nearest-neighbour distances. A shell ends at the widest gap in their distances that begins within 1.35 times the shortest. σ² is in Å². The last column is the share of the two atoms' separate motion at 300 K that their moving together removes.

| Pair | Length (Å) | In the primitive cell | σ² at 20 K | σ² at 100 K | σ² at 200 K | σ² at 300 K | σ² at 450 K | σ² at 600 K | Correlation |
| --- | --- | --- | --- | --- | --- | --- | --- | --- | --- |
| H–N | 1.027 | 1 | 0.0053 | 0.0053 | 0.0053 | 0.0053 | 0.0054 | 0.0054 | 86% |
| H–N | 1.027 | 1 | 0.0054 | 0.0054 | 0.0054 | 0.0054 | 0.0054 | 0.0054 | 83% |
| H–N | 1.028 | 1 | 0.0054 | 0.0054 | 0.0054 | 0.0054 | 0.0054 | 0.0054 | 81% |
| H–N | 1.029 | 1 | 0.0054 | 0.0054 | 0.0054 | 0.0054 | 0.0054 | 0.0054 | 85% |
| H–N | 1.029 | 1 | 0.0054 | 0.0054 | 0.0054 | 0.0054 | 0.0054 | 0.0054 | 85% |
| H–N | 1.031 | 1 | 0.0054 | 0.0054 | 0.0054 | 0.0054 | 0.0054 | 0.0054 | 83% |
| Mn–H | 2.518 | 1 | 0.0183 | 0.0184 | 0.0192 | 0.0209 | 0.0245 | 0.0290 | 54% |
| Mn–H | 2.545 | 1 | 0.0175 | 0.0176 | 0.0183 | 0.0197 | 0.0231 | 0.0272 | 51% |
| Mn–H | 2.551 | 1 | 0.0176 | 0.0177 | 0.0184 | 0.0200 | 0.0234 | 0.0276 | 52% |
| Mn–H | 2.598 | 1 | 0.0177 | 0.0178 | 0.0185 | 0.0200 | 0.0236 | 0.0279 | 63% |
| Mn–H | 2.609 | 1 | 0.0174 | 0.0175 | 0.0181 | 0.0197 | 0.0232 | 0.0275 | 58% |
| Mn–H | 2.637 | 1 | 0.0174 | 0.0175 | 0.0182 | 0.0199 | 0.0235 | 0.0279 | 53% |
| Mn–H | 3.266 | 1 | 0.0261 | 0.0291 | 0.0351 | 0.0424 | 0.0550 | 0.0688 | 15% |
| Mn–N | 2.054 | 1 | 0.0031 | 0.0032 | 0.0035 | 0.0041 | 0.0052 | 0.0065 | 75% |
| Mn–N | 2.054 | 1 | 0.0033 | 0.0034 | 0.0038 | 0.0045 | 0.0059 | 0.0074 | 75% |
| Mn–N | 2.057 | 1 | 0.0032 | 0.0032 | 0.0035 | 0.0041 | 0.0053 | 0.0066 | 76% |
| Mn–N | 2.060 | 1 | 0.0032 | 0.0032 | 0.0036 | 0.0042 | 0.0054 | 0.0067 | 76% |
| Mn–N | 2.063 | 1 | 0.0032 | 0.0033 | 0.0036 | 0.0042 | 0.0055 | 0.0069 | 75% |
| Mn–N | 2.069 | 1 | 0.0032 | 0.0033 | 0.0037 | 0.0043 | 0.0056 | 0.0071 | 75% |
| Mn–N | 2.070 | 1 | 0.0031 | 0.0032 | 0.0035 | 0.0041 | 0.0053 | 0.0067 | 81% |
| Mn–N | 2.079 | 1 | 0.0032 | 0.0032 | 0.0036 | 0.0043 | 0.0055 | 0.0069 | 78% |
| Mn–N | 2.080 | 1 | 0.0033 | 0.0034 | 0.0038 | 0.0045 | 0.0059 | 0.0074 | 75% |
| Mn–N | 2.085 | 1 | 0.0032 | 0.0033 | 0.0037 | 0.0044 | 0.0057 | 0.0071 | 82% |
| Mn–N | 2.089 | 1 | 0.0032 | 0.0033 | 0.0037 | 0.0045 | 0.0058 | 0.0073 | 78% |
| Mn–N | 2.096 | 1 | 0.0033 | 0.0034 | 0.0038 | 0.0045 | 0.0059 | 0.0074 | 73% |
| Mn–N | 2.099 | 1 | 0.0033 | 0.0034 | 0.0037 | 0.0044 | 0.0058 | 0.0073 | 79% |
| Mn–N | 2.099 | 1 | 0.0034 | 0.0035 | 0.0040 | 0.0048 | 0.0062 | 0.0079 | 80% |
| Mn–N | 2.101 | 1 | 0.0033 | 0.0034 | 0.0038 | 0.0045 | 0.0058 | 0.0073 | 72% |
| Mn–N | 2.103 | 1 | 0.0034 | 0.0035 | 0.0040 | 0.0048 | 0.0063 | 0.0080 | 69% |
| Mn–N | 2.107 | 1 | 0.0035 | 0.0035 | 0.0040 | 0.0048 | 0.0063 | 0.0080 | 69% |
| Mn–N | 2.121 | 1 | 0.0035 | 0.0036 | 0.0041 | 0.0049 | 0.0065 | 0.0082 | 70% |
| Mn–N | 2.122 | 1 | 0.0036 | 0.0038 | 0.0044 | 0.0055 | 0.0073 | 0.0093 | 74% |
| Mn–N | 2.134 | 1 | 0.0036 | 0.0037 | 0.0044 | 0.0055 | 0.0073 | 0.0093 | 73% |
| Mn–N | 2.134 | 1 | 0.0036 | 0.0038 | 0.0044 | 0.0055 | 0.0073 | 0.0093 | 73% |
| Sn–N | 2.014 | 1 | 0.0021 | 0.0022 | 0.0022 | 0.0024 | 0.0029 | 0.0035 | 83% |
| Sn–N | 2.014 | 1 | 0.0022 | 0.0022 | 0.0023 | 0.0025 | 0.0030 | 0.0036 | 83% |
| Sn–N | 2.019 | 1 | 0.0022 | 0.0022 | 0.0023 | 0.0025 | 0.0030 | 0.0036 | 84% |
| Sn–N | 2.047 | 1 | 0.0023 | 0.0023 | 0.0024 | 0.0027 | 0.0032 | 0.0039 | 79% |
| Sn–N | 2.048 | 1 | 0.0023 | 0.0023 | 0.0024 | 0.0027 | 0.0032 | 0.0039 | 80% |
| Sn–N | 2.048 | 1 | 0.0022 | 0.0023 | 0.0024 | 0.0026 | 0.0032 | 0.0039 | 80% |
| Sn–N | 2.054 | 1 | 0.0023 | 0.0023 | 0.0024 | 0.0027 | 0.0033 | 0.0041 | 80% |
| Sn–N | 2.058 | 1 | 0.0023 | 0.0023 | 0.0025 | 0.0028 | 0.0034 | 0.0042 | 80% |
| Sn–N | 2.059 | 1 | 0.0023 | 0.0023 | 0.0025 | 0.0028 | 0.0034 | 0.0042 | 81% |
| Sn–N | 2.080 | 1 | 0.0025 | 0.0025 | 0.0026 | 0.0030 | 0.0037 | 0.0046 | 85% |
| Sn–N | 2.086 | 1 | 0.0025 | 0.0026 | 0.0027 | 0.0031 | 0.0039 | 0.0048 | 78% |
| Sn–N | 2.087 | 1 | 0.0025 | 0.0026 | 0.0027 | 0.0031 | 0.0039 | 0.0048 | 78% |
| Sn–N | 2.102 | 1 | 0.0025 | 0.0025 | 0.0028 | 0.0032 | 0.0041 | 0.0050 | 81% |
| Sn–N | 2.103 | 1 | 0.0025 | 0.0026 | 0.0028 | 0.0032 | 0.0041 | 0.0051 | 80% |
| Sn–N | 2.107 | 1 | 0.0026 | 0.0026 | 0.0028 | 0.0032 | 0.0041 | 0.0050 | 83% |
| Sn–N | 2.121 | 1 | 0.0026 | 0.0026 | 0.0029 | 0.0034 | 0.0043 | 0.0054 | 79% |
| Sn–N | 2.126 | 1 | 0.0026 | 0.0027 | 0.0030 | 0.0034 | 0.0044 | 0.0054 | 81% |
| Sn–N | 2.128 | 1 | 0.0027 | 0.0027 | 0.0030 | 0.0035 | 0.0045 | 0.0056 | 74% |
| Sn–N | 2.129 | 1 | 0.0027 | 0.0027 | 0.0030 | 0.0035 | 0.0045 | 0.0056 | 75% |
| Sn–N | 2.136 | 1 | 0.0027 | 0.0028 | 0.0031 | 0.0036 | 0.0046 | 0.0058 | 74% |
| Sn–N | 2.137 | 1 | 0.0028 | 0.0028 | 0.0031 | 0.0036 | 0.0046 | 0.0058 | 74% |
| Sn–N | 2.137 | 1 | 0.0027 | 0.0028 | 0.0031 | 0.0036 | 0.0046 | 0.0058 | 74% |
| Sn–N | 2.140 | 1 | 0.0028 | 0.0028 | 0.0031 | 0.0036 | 0.0046 | 0.0058 | 74% |
| Sn–N | 2.141 | 1 | 0.0028 | 0.0029 | 0.0032 | 0.0037 | 0.0047 | 0.0059 | 73% |
| Sn–N | 2.141 | 1 | 0.0028 | 0.0029 | 0.0032 | 0.0037 | 0.0048 | 0.0060 | 74% |
| Sn–N | 2.142 | 1 | 0.0028 | 0.0029 | 0.0031 | 0.0037 | 0.0047 | 0.0059 | 74% |
| Sn–N | 2.146 | 1 | 0.0029 | 0.0029 | 0.0032 | 0.0038 | 0.0049 | 0.0062 | 73% |
| Sn–N | 2.160 | 1 | 0.0028 | 0.0029 | 0.0032 | 0.0038 | 0.0050 | 0.0062 | 71% |
| Sn–N | 2.163 | 1 | 0.0030 | 0.0031 | 0.0035 | 0.0042 | 0.0055 | 0.0069 | 81% |
| Sn–N | 2.165 | 1 | 0.0029 | 0.0030 | 0.0033 | 0.0039 | 0.0051 | 0.0064 | 83% |
| Sn–N | 2.168 | 1 | 0.0030 | 0.0031 | 0.0034 | 0.0040 | 0.0052 | 0.0066 | 81% |
| Sn–N | 2.171 | 1 | 0.0030 | 0.0031 | 0.0036 | 0.0043 | 0.0057 | 0.0072 | 79% |
| Sn–N | 2.172 | 1 | 0.0031 | 0.0032 | 0.0036 | 0.0044 | 0.0058 | 0.0073 | 79% |
| Sn–N | 2.174 | 1 | 0.0030 | 0.0031 | 0.0034 | 0.0041 | 0.0054 | 0.0068 | 80% |
| Sn–N | 2.174 | 1 | 0.0030 | 0.0030 | 0.0034 | 0.0040 | 0.0053 | 0.0066 | 83% |
| Sn–N | 2.192 | 1 | 0.0031 | 0.0032 | 0.0036 | 0.0043 | 0.0057 | 0.0072 | 83% |
| Sn–N | 2.196 | 1 | 0.0031 | 0.0032 | 0.0037 | 0.0045 | 0.0059 | 0.0075 | 68% |
| Sn–N | 2.196 | 1 | 0.0031 | 0.0032 | 0.0037 | 0.0044 | 0.0058 | 0.0074 | 81% |
| Sn–N | 2.199 | 1 | 0.0031 | 0.0032 | 0.0037 | 0.0046 | 0.0060 | 0.0076 | 68% |
| Sn–N | 2.211 | 1 | 0.0031 | 0.0032 | 0.0037 | 0.0045 | 0.0060 | 0.0076 | 77% |
| Sn–N | 2.237 | 1 | 0.0033 | 0.0035 | 0.0041 | 0.0050 | 0.0068 | 0.0086 | 75% |
| Sn–N | 2.239 | 1 | 0.0033 | 0.0034 | 0.0041 | 0.0050 | 0.0067 | 0.0086 | 76% |
| Sn–N | 2.245 | 1 | 0.0034 | 0.0036 | 0.0043 | 0.0054 | 0.0073 | 0.0093 | 71% |
| Sn–N | 2.265 | 1 | 0.0036 | 0.0040 | 0.0050 | 0.0063 | 0.0087 | 0.0112 | 70% |
| Sn–N | 2.273 | 1 | 0.0038 | 0.0041 | 0.0052 | 0.0067 | 0.0092 | 0.0119 | 68% |

Where a shell is narrow, a measurement sees its thermal σ² and the static variance of its lengths added together. By kind, and split at any gap of over 0.2 Å, these are:

| Pair | Contacts in the primitive cell | Mean length (Å) | Static variance (Å²) | Thermal σ² at 20 K (Å²) | At 300 K | Range of lengths (Å) | Range of σ² at 300 K |
| --- | --- | --- | --- | --- | --- | --- | --- |
| H–N | 6 | 1.028 | 0.0000 | 0.0054 | 0.0054 | 1.027 to 1.031 | 0.0053 to 0.0054 |
| Mn–H from 2.52 Å | 6 | 2.576 | 0.0017 | 0.0176 | 0.0200 | 2.518 to 2.637 | 0.0197 to 0.0209 |
| Mn–H from 3.27 Å | 1 | 3.266 | 0.0000 | 0.0261 | 0.0424 | 3.266 to 3.266 | 0.0424 to 0.0424 |
| Mn–N | 21 | 2.089 | 0.0006 | 0.0033 | 0.0046 | 2.054 to 2.134 | 0.0041 to 0.0055 |
| Sn–N | 45 | 2.137 | 0.0043 | 0.0028 | 0.0038 | 2.014 to 2.273 | 0.0024 to 0.0067 |

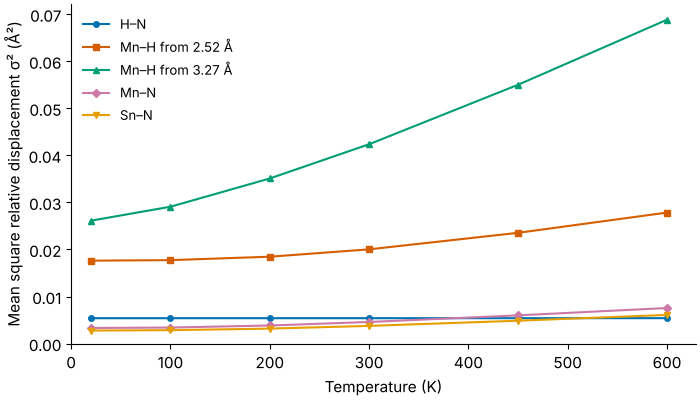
The mean σ² of each kind of near contact in ordering F2-1. A stiff bond has a small value that rises slowly.

#### Pair distribution

Every pair within 13.5 Å adds a Gaussian of variance σ² at its distance. With ρᵢⱼ(r) the pairs of two elements per Å and per atom, each counted from both of its atoms, ρ the atoms per Å³ and w an element's weight, G(r) = Σ wᵢ·wⱼ·ρᵢⱼ(r)/(⟨w⟩²·r) − 4πr·ρ. Here ρ = 1/17.629. For X-rays w is taken as the atomic number, and for neutrons it is the natural element's scattering length in pymatgen's table. That length is negative for H and Mn, whose pairs with the other elements give negative peaks. At 300 K, in 1/Å²:

| r (Å) | X-rays | neutrons |
| --- | --- | --- |
| 1.20 | −0.85 | −0.95 |
| 1.30 | −0.93 | −0.93 |
| 1.40 | −1.00 | −1.00 |
| 1.50 | −1.07 | −1.07 |
| 1.60 | −1.14 | −1.14 |
| 1.70 | −1.21 | −1.21 |
| 1.80 | −1.28 | −1.28 |
| 1.90 | −1.32 | −1.33 |
| 2.00 | −0.59 | 0.15 |
| 2.10 | 0.50 | 3.26 |
| 2.20 | −0.27 | 3.32 |
| 2.30 | −1.34 | −0.24 |
| 2.40 | −1.66 | −1.58 |
| 2.50 | −1.75 | −1.93 |
| 2.60 | −1.80 | −2.18 |
| 2.70 | −1.58 | −2.29 |
| 2.80 | −0.47 | −1.97 |
| 2.90 | −0.63 | −2.11 |
| 3.00 | −1.06 | −2.12 |
| 3.10 | −0.44 | −1.14 |
| 3.20 | 1.01 | 1.50 |
| 3.30 | 4.29 | 6.14 |
| 3.40 | 5.98 | 7.13 |
| 3.50 | 4.30 | 3.04 |
| 3.60 | 2.82 | 0.02 |
| 3.70 | 1.01 | −1.01 |
| 3.80 | −0.16 | −0.68 |
| 3.90 | −0.34 | 0.86 |
| 4.00 | −0.33 | 2.25 |
| 4.10 | −0.49 | 2.23 |
| 4.20 | −0.49 | 1.40 |
| 4.30 | −0.40 | 0.16 |
| 4.40 | −0.52 | −1.06 |
| 4.50 | −0.86 | −1.76 |
| 4.60 | −1.16 | −1.83 |
| 4.70 | −1.13 | −1.43 |
| 4.80 | −0.79 | −1.26 |
| 4.90 | −0.59 | −1.78 |
| 5.00 | −1.00 | −2.34 |
| 5.10 | −1.48 | −1.62 |
| 5.20 | −1.57 | −0.09 |
| 5.30 | −1.67 | 0.56 |
| 5.40 | −1.78 | 0.01 |
| 5.50 | −1.79 | −1.07 |
| 5.60 | −1.22 | −1.04 |
| 5.70 | 0.55 | 0.98 |
| 5.80 | 2.75 | 3.36 |
| 5.90 | 3.41 | 2.98 |
| 6.00 | 2.51 | 0.68 |
| 6.10 | 1.68 | −0.10 |
| 6.20 | 1.54 | 0.88 |
| 6.30 | 1.05 | 1.67 |
| 6.40 | 0.01 | 1.27 |
| 6.50 | −0.57 | 0.46 |
| 6.60 | −0.10 | 0.55 |
| 6.70 | 0.68 | 1.04 |
| 6.80 | 0.45 | 0.37 |
| 6.90 | −0.14 | −0.58 |
| 7.00 | 0.00 | −0.17 |
| 7.10 | 0.11 | 0.34 |
| 7.20 | −0.51 | −0.35 |
| 7.30 | −1.18 | −1.18 |
| 7.40 | −1.19 | −1.29 |
| 7.50 | −0.47 | −0.99 |
| 7.60 | 0.49 | −0.78 |
| 7.70 | 1.06 | −0.50 |
| 7.80 | 1.03 | 0.36 |
| 7.90 | 0.41 | 1.09 |
| 8.00 | −0.78 | 0.66 |

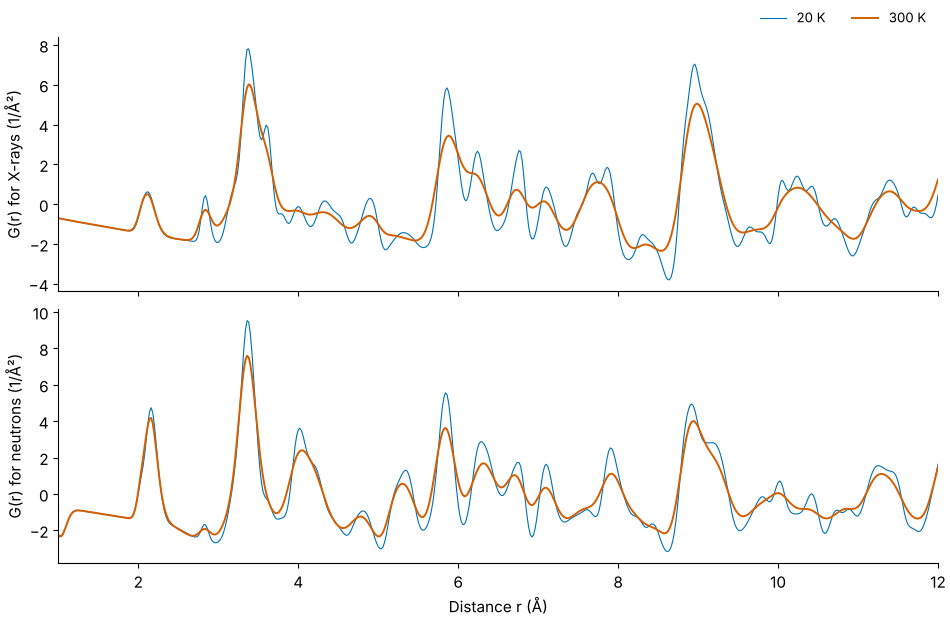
The reduced pair distribution function of ordering F2-1 at 20 and 300 K, weighted for X-rays and for neutrons. The peaks' widths come from harmonic vibration alone, with no instrument's blur.

#### Kinetic energies and isotopes

An atom's kinetic energy K is half of its share of every mode's energy, and its mean force constant is its mass times its mean square angular frequency. K exceeds the classical 3kT/2 by an amount that, when hot, goes as the force constant over the mass, so among one element's sites the stiffest draws the heavy isotopes most. Modes too soft to count elsewhere are given their classical energy here. For a nominal isotope one unit heavier than the element's mean mass m, whether or not it has one, ln β = (K/kT − 3/2)/(m + 1), to first order in the mass. For the first site below at 300 K that is (153.642/25.852 − 1.5)/(1.01 + 1) = 2212.73×10⁻³. Between two phases at equilibrium the difference of their 1000 ln β is the vibrational part of the fractionation, per thousand. In the heaviest elements the nucleus's size matters more.

| Element | Atoms | Nearest neighbour (Å) | K at 20 K (meV) | K at 300 K | K at 600 K | Force constant (N/m) | 1000 ln β at 300 K | At 600 K |
| --- | --- | --- | --- | --- | --- | --- | --- | --- |
| H | 1 | 1.031 | 151.307 | 153.642 | 167.788 | 234 | 2212.73 | 869.11 |
| H | 1 | 1.028 | 149.449 | 152.024 | 166.900 | 234 | 2181.55 | 860.55 |
| H | 1 | 1.029 | 146.026 | 148.937 | 164.744 | 229 | 2122.07 | 839.78 |
| H | 1 | 1.027 | 145.722 | 148.897 | 165.112 | 233 | 2121.30 | 843.33 |
| H | 1 | 1.027 | 145.295 | 148.406 | 164.652 | 231 | 2111.86 | 838.90 |
| H | 1 | 1.029 | 145.818 | 148.762 | 164.635 | 229 | 2118.71 | 838.73 |
| N | 1 | 1.031 | 45.886 | 58.560 | 90.087 | 368 | 50.99 | 16.15 |
| N | 1 | 2.134 | 44.815 | 55.192 | 86.330 | 200 | 42.31 | 11.31 |
| N | 1 | 2.014 | 46.728 | 56.909 | 87.375 | 225 | 46.73 | 12.65 |
| N | 1 | 2.134 | 44.520 | 55.001 | 86.222 | 197 | 41.82 | 11.17 |
| N | 1 | 1.028 | 45.879 | 58.273 | 89.922 | 365 | 50.25 | 15.94 |
| N | 1 | 2.048 | 47.558 | 57.472 | 87.714 | 233 | 48.19 | 13.09 |
| N | 1 | 2.103 | 46.934 | 56.714 | 87.215 | 220 | 46.23 | 12.45 |
| N | 1 | 1.029 | 45.560 | 58.219 | 89.882 | 364 | 50.11 | 15.89 |
| N | 1 | 2.019 | 46.676 | 56.851 | 87.335 | 224 | 46.59 | 12.60 |
| N | 1 | 1.027 | 47.791 | 59.876 | 90.871 | 390 | 54.38 | 17.16 |
| N | 1 | 2.102 | 46.838 | 56.690 | 87.209 | 220 | 46.17 | 12.44 |
| N | 1 | 2.054 | 47.489 | 57.434 | 87.690 | 232 | 48.09 | 13.06 |
| N | 1 | 2.121 | 45.567 | 55.692 | 86.627 | 207 | 43.60 | 11.69 |
| N | 1 | 1.027 | 45.379 | 58.012 | 89.783 | 364 | 49.58 | 15.76 |
| N | 1 | 2.014 | 46.656 | 56.855 | 87.342 | 224 | 46.60 | 12.61 |
| N | 1 | 2.054 | 45.644 | 55.997 | 86.814 | 211 | 44.38 | 11.93 |
| N | 1 | 1.029 | 45.299 | 58.056 | 89.792 | 362 | 49.69 | 15.77 |
| N | 1 | 2.047 | 48.930 | 58.385 | 88.239 | 245 | 50.54 | 13.77 |
| Mn | 1 | 2.054 | 18.457 | 42.390 | 79.426 | 165 | 2.50 | 0.65 |
| Mn | 1 | 2.070 | 16.082 | 41.903 | 79.180 | 143 | 2.16 | 0.56 |
| Mn | 1 | 2.057 | 18.389 | 42.346 | 79.401 | 163 | 2.47 | 0.64 |
| Mn | 1 | 2.079 | 15.408 | 41.790 | 79.124 | 139 | 2.08 | 0.54 |
| Mn | 1 | 2.054 | 16.464 | 41.716 | 79.071 | 133 | 2.03 | 0.52 |
| Mn | 1 | 2.069 | 18.281 | 42.295 | 79.372 | 160 | 2.43 | 0.63 |
| Sn | 1 | 2.828 | 7.551 | 39.419 | 77.879 | 61 | 0.21 | 0.05 |
| Sn | 1 | 2.163 | 8.083 | 39.558 | 77.954 | 75 | 0.25 | 0.06 |
| Sn | 1 | 2.087 | 14.731 | 41.254 | 78.836 | 244 | 0.80 | 0.21 |
| Sn | 1 | 2.814 | 7.720 | 39.392 | 77.865 | 58 | 0.20 | 0.05 |
| Sn | 1 | 2.168 | 11.504 | 40.550 | 78.476 | 176 | 0.57 | 0.15 |
| Sn | 1 | 2.265 | 7.709 | 39.398 | 77.869 | 59 | 0.20 | 0.05 |
| Sn | 1 | 2.129 | 14.545 | 41.129 | 78.767 | 230 | 0.76 | 0.20 |
| Sn | 1 | 2.019 | 16.776 | 42.247 | 79.383 | 351 | 1.12 | 0.30 |
| Sn | 1 | 2.881 | 7.166 | 39.304 | 77.820 | 50 | 0.17 | 0.04 |
| Sn | 1 | 2.171 | 8.388 | 39.584 | 77.966 | 78 | 0.26 | 0.07 |
| Sn | 1 | 2.086 | 14.234 | 41.073 | 78.740 | 225 | 0.74 | 0.19 |
| Sn | 1 | 2.014 | 16.844 | 42.258 | 79.389 | 352 | 1.12 | 0.30 |
| Sn | 1 | 2.809 | 7.803 | 39.468 | 77.904 | 65 | 0.22 | 0.06 |
| Sn | 1 | 2.080 | 14.258 | 41.472 | 78.969 | 271 | 0.87 | 0.23 |
| Sn | 1 | 2.273 | 7.925 | 39.425 | 77.882 | 62 | 0.21 | 0.05 |
| Sn | 1 | 2.014 | 16.722 | 42.207 | 79.361 | 347 | 1.11 | 0.29 |
| Sn | 1 | 2.792 | 7.916 | 39.419 | 77.878 | 61 | 0.21 | 0.05 |
| Sn | 1 | 2.174 | 11.434 | 40.521 | 78.460 | 173 | 0.56 | 0.15 |
| Sn | 1 | 2.172 | 8.023 | 39.532 | 77.940 | 73 | 0.24 | 0.06 |
| Sn | 1 | 2.137 | 14.577 | 41.154 | 78.780 | 233 | 0.77 | 0.20 |
| Sn | 1 | 2.854 | 7.405 | 39.334 | 77.835 | 53 | 0.18 | 0.05 |
| Sn | 1 | 2.165 | 12.012 | 40.676 | 78.542 | 188 | 0.61 | 0.16 |
| Sn | 1 | 2.245 | 8.551 | 39.535 | 77.939 | 72 | 0.24 | 0.06 |
| Sn | 1 | 2.128 | 14.242 | 41.020 | 78.709 | 219 | 0.72 | 0.19 |

### Ordering F2-8

The phonons are the learned potential's, from a supercell of 2268 atoms and a mesh of 10×8×4 wave vectors. Distances are those of its static structure, with no thermal expansion.

#### Near contacts

Each row is a set of contacts that symmetry makes equal, in the first shell of its two elements. Two elements are listed if their shortest distance is within 1.25 times the larger of their nearest-neighbour distances. A shell ends at the widest gap in their distances that begins within 1.35 times the shortest. σ² is in Å². The last column is the share of the two atoms' separate motion at 300 K that their moving together removes.

| Pair | Length (Å) | In the primitive cell | σ² at 20 K | σ² at 100 K | σ² at 200 K | σ² at 300 K | σ² at 450 K | σ² at 600 K | Correlation |
| --- | --- | --- | --- | --- | --- | --- | --- | --- | --- |
| H–N | 1.026 | 1 | 0.0054 | 0.0054 | 0.0054 | 0.0054 | 0.0054 | 0.0054 | 84% |
| H–N | 1.027 | 1 | 0.0053 | 0.0053 | 0.0053 | 0.0053 | 0.0053 | 0.0053 | 86% |
| H–N | 1.029 | 1 | 0.0054 | 0.0054 | 0.0054 | 0.0054 | 0.0054 | 0.0054 | 85% |
| H–N | 1.029 | 1 | 0.0054 | 0.0054 | 0.0054 | 0.0054 | 0.0054 | 0.0054 | 81% |
| H–N | 1.029 | 1 | 0.0054 | 0.0054 | 0.0054 | 0.0054 | 0.0054 | 0.0054 | 85% |
| H–N | 1.031 | 1 | 0.0054 | 0.0054 | 0.0054 | 0.0054 | 0.0054 | 0.0055 | 84% |
| Mn–H | 2.523 | 1 | 0.0184 | 0.0185 | 0.0195 | 0.0212 | 0.0251 | 0.0297 | 59% |
| Mn–H | 2.539 | 1 | 0.0172 | 0.0174 | 0.0180 | 0.0194 | 0.0227 | 0.0267 | 52% |
| Mn–H | 2.568 | 1 | 0.0172 | 0.0174 | 0.0182 | 0.0198 | 0.0233 | 0.0275 | 52% |
| Mn–H | 2.594 | 1 | 0.0173 | 0.0175 | 0.0183 | 0.0200 | 0.0236 | 0.0280 | 56% |
| Mn–H | 2.603 | 1 | 0.0176 | 0.0177 | 0.0185 | 0.0201 | 0.0236 | 0.0280 | 66% |
| Mn–H | 2.621 | 1 | 0.0176 | 0.0178 | 0.0185 | 0.0202 | 0.0240 | 0.0286 | 63% |
| Mn–H | 3.306 | 1 | 0.0211 | 0.0241 | 0.0296 | 0.0357 | 0.0460 | 0.0571 | 15% |
| Mn–N | 2.042 | 1 | 0.0032 | 0.0032 | 0.0036 | 0.0042 | 0.0054 | 0.0068 | 75% |
| Mn–N | 2.049 | 1 | 0.0031 | 0.0031 | 0.0034 | 0.0040 | 0.0051 | 0.0064 | 77% |
| Mn–N | 2.052 | 1 | 0.0031 | 0.0031 | 0.0034 | 0.0040 | 0.0051 | 0.0064 | 75% |
| Mn–N | 2.061 | 1 | 0.0032 | 0.0032 | 0.0036 | 0.0042 | 0.0054 | 0.0068 | 76% |
| Mn–N | 2.063 | 1 | 0.0032 | 0.0033 | 0.0036 | 0.0043 | 0.0055 | 0.0069 | 76% |
| Mn–N | 2.068 | 1 | 0.0032 | 0.0033 | 0.0037 | 0.0043 | 0.0056 | 0.0070 | 75% |
| Mn–N | 2.071 | 1 | 0.0031 | 0.0032 | 0.0035 | 0.0042 | 0.0054 | 0.0067 | 78% |
| Mn–N | 2.072 | 1 | 0.0032 | 0.0033 | 0.0036 | 0.0043 | 0.0056 | 0.0070 | 83% |
| Mn–N | 2.078 | 1 | 0.0032 | 0.0032 | 0.0036 | 0.0043 | 0.0055 | 0.0069 | 81% |
| Mn–N | 2.078 | 1 | 0.0033 | 0.0034 | 0.0038 | 0.0045 | 0.0058 | 0.0073 | 75% |
| Mn–N | 2.081 | 1 | 0.0032 | 0.0033 | 0.0037 | 0.0043 | 0.0056 | 0.0070 | 83% |
| Mn–N | 2.084 | 1 | 0.0032 | 0.0033 | 0.0037 | 0.0044 | 0.0057 | 0.0072 | 79% |
| Mn–N | 2.091 | 1 | 0.0032 | 0.0033 | 0.0037 | 0.0044 | 0.0058 | 0.0072 | 73% |
| Mn–N | 2.100 | 1 | 0.0034 | 0.0035 | 0.0040 | 0.0048 | 0.0063 | 0.0079 | 70% |
| Mn–N | 2.104 | 1 | 0.0033 | 0.0034 | 0.0039 | 0.0046 | 0.0061 | 0.0077 | 80% |
| Mn–N | 2.104 | 1 | 0.0033 | 0.0034 | 0.0038 | 0.0045 | 0.0059 | 0.0074 | 72% |
| Mn–N | 2.107 | 1 | 0.0035 | 0.0036 | 0.0041 | 0.0049 | 0.0064 | 0.0081 | 70% |
| Mn–N | 2.109 | 1 | 0.0035 | 0.0036 | 0.0042 | 0.0052 | 0.0068 | 0.0087 | 75% |
| Mn–N | 2.121 | 1 | 0.0035 | 0.0036 | 0.0041 | 0.0049 | 0.0064 | 0.0082 | 71% |
| Mn–N | 2.126 | 1 | 0.0035 | 0.0037 | 0.0043 | 0.0053 | 0.0071 | 0.0090 | 74% |
| Mn–N | 2.136 | 1 | 0.0036 | 0.0038 | 0.0045 | 0.0056 | 0.0075 | 0.0095 | 73% |
| Sn–N | 2.014 | 1 | 0.0022 | 0.0022 | 0.0023 | 0.0025 | 0.0030 | 0.0036 | 83% |
| Sn–N | 2.018 | 1 | 0.0022 | 0.0022 | 0.0023 | 0.0025 | 0.0030 | 0.0036 | 84% |
| Sn–N | 2.020 | 1 | 0.0022 | 0.0022 | 0.0023 | 0.0025 | 0.0030 | 0.0037 | 83% |
| Sn–N | 2.051 | 1 | 0.0023 | 0.0023 | 0.0024 | 0.0027 | 0.0033 | 0.0040 | 80% |
| Sn–N | 2.052 | 1 | 0.0023 | 0.0023 | 0.0024 | 0.0027 | 0.0033 | 0.0040 | 81% |
| Sn–N | 2.053 | 1 | 0.0023 | 0.0023 | 0.0024 | 0.0027 | 0.0033 | 0.0041 | 80% |
| Sn–N | 2.054 | 1 | 0.0023 | 0.0023 | 0.0025 | 0.0027 | 0.0034 | 0.0041 | 81% |
| Sn–N | 2.059 | 1 | 0.0023 | 0.0023 | 0.0025 | 0.0028 | 0.0034 | 0.0042 | 81% |
| Sn–N | 2.061 | 1 | 0.0023 | 0.0024 | 0.0025 | 0.0028 | 0.0035 | 0.0043 | 80% |
| Sn–N | 2.075 | 1 | 0.0024 | 0.0025 | 0.0026 | 0.0029 | 0.0036 | 0.0045 | 85% |
| Sn–N | 2.086 | 1 | 0.0025 | 0.0025 | 0.0027 | 0.0031 | 0.0039 | 0.0048 | 79% |
| Sn–N | 2.087 | 1 | 0.0025 | 0.0026 | 0.0028 | 0.0032 | 0.0040 | 0.0049 | 78% |
| Sn–N | 2.105 | 1 | 0.0026 | 0.0026 | 0.0028 | 0.0032 | 0.0041 | 0.0050 | 83% |
| Sn–N | 2.106 | 1 | 0.0025 | 0.0026 | 0.0028 | 0.0033 | 0.0042 | 0.0052 | 82% |
| Sn–N | 2.107 | 1 | 0.0026 | 0.0026 | 0.0029 | 0.0033 | 0.0042 | 0.0052 | 81% |
| Sn–N | 2.125 | 1 | 0.0026 | 0.0027 | 0.0030 | 0.0035 | 0.0045 | 0.0056 | 80% |
| Sn–N | 2.127 | 1 | 0.0027 | 0.0028 | 0.0031 | 0.0036 | 0.0046 | 0.0057 | 74% |
| Sn–N | 2.130 | 1 | 0.0027 | 0.0027 | 0.0030 | 0.0035 | 0.0045 | 0.0056 | 75% |
| Sn–N | 2.134 | 1 | 0.0027 | 0.0028 | 0.0031 | 0.0036 | 0.0046 | 0.0057 | 75% |
| Sn–N | 2.136 | 1 | 0.0028 | 0.0028 | 0.0031 | 0.0036 | 0.0046 | 0.0057 | 75% |
| Sn–N | 2.139 | 1 | 0.0027 | 0.0028 | 0.0031 | 0.0037 | 0.0047 | 0.0059 | 80% |
| Sn–N | 2.140 | 1 | 0.0027 | 0.0028 | 0.0031 | 0.0036 | 0.0047 | 0.0058 | 74% |
| Sn–N | 2.141 | 1 | 0.0028 | 0.0029 | 0.0032 | 0.0038 | 0.0049 | 0.0062 | 74% |
| Sn–N | 2.141 | 1 | 0.0027 | 0.0028 | 0.0032 | 0.0037 | 0.0048 | 0.0060 | 74% |
| Sn–N | 2.143 | 1 | 0.0028 | 0.0029 | 0.0031 | 0.0037 | 0.0047 | 0.0059 | 74% |
| Sn–N | 2.143 | 1 | 0.0028 | 0.0029 | 0.0032 | 0.0037 | 0.0047 | 0.0059 | 74% |
| Sn–N | 2.145 | 1 | 0.0029 | 0.0029 | 0.0033 | 0.0038 | 0.0050 | 0.0062 | 74% |
| Sn–N | 2.163 | 1 | 0.0030 | 0.0031 | 0.0035 | 0.0042 | 0.0055 | 0.0070 | 81% |
| Sn–N | 2.165 | 1 | 0.0028 | 0.0029 | 0.0033 | 0.0039 | 0.0051 | 0.0064 | 72% |
| Sn–N | 2.166 | 1 | 0.0030 | 0.0031 | 0.0035 | 0.0042 | 0.0056 | 0.0070 | 79% |
| Sn–N | 2.170 | 1 | 0.0031 | 0.0032 | 0.0036 | 0.0044 | 0.0058 | 0.0073 | 80% |
| Sn–N | 2.171 | 1 | 0.0030 | 0.0031 | 0.0034 | 0.0041 | 0.0053 | 0.0067 | 81% |
| Sn–N | 2.176 | 1 | 0.0030 | 0.0031 | 0.0034 | 0.0041 | 0.0054 | 0.0068 | 81% |
| Sn–N | 2.180 | 1 | 0.0030 | 0.0031 | 0.0035 | 0.0042 | 0.0055 | 0.0070 | 83% |
| Sn–N | 2.184 | 1 | 0.0031 | 0.0031 | 0.0036 | 0.0043 | 0.0056 | 0.0071 | 83% |
| Sn–N | 2.185 | 1 | 0.0031 | 0.0031 | 0.0035 | 0.0042 | 0.0056 | 0.0070 | 83% |
| Sn–N | 2.193 | 1 | 0.0030 | 0.0032 | 0.0036 | 0.0044 | 0.0058 | 0.0073 | 70% |
| Sn–N | 2.203 | 1 | 0.0031 | 0.0033 | 0.0039 | 0.0047 | 0.0063 | 0.0080 | 68% |
| Sn–N | 2.204 | 1 | 0.0032 | 0.0033 | 0.0038 | 0.0046 | 0.0061 | 0.0077 | 83% |
| Sn–N | 2.214 | 1 | 0.0031 | 0.0032 | 0.0038 | 0.0046 | 0.0061 | 0.0078 | 78% |
| Sn–N | 2.226 | 1 | 0.0032 | 0.0034 | 0.0039 | 0.0048 | 0.0064 | 0.0081 | 75% |
| Sn–N | 2.246 | 1 | 0.0034 | 0.0035 | 0.0042 | 0.0052 | 0.0070 | 0.0089 | 74% |
| Sn–N | 2.250 | 1 | 0.0034 | 0.0037 | 0.0045 | 0.0056 | 0.0076 | 0.0097 | 72% |
| Sn–N | 2.255 | 1 | 0.0035 | 0.0038 | 0.0048 | 0.0060 | 0.0082 | 0.0106 | 72% |
| Sn–N | 2.285 | 1 | 0.0039 | 0.0044 | 0.0057 | 0.0074 | 0.0103 | 0.0133 | 67% |

Where a shell is narrow, a measurement sees its thermal σ² and the static variance of its lengths added together. By kind, and split at any gap of over 0.2 Å, these are:

| Pair | Contacts in the primitive cell | Mean length (Å) | Static variance (Å²) | Thermal σ² at 20 K (Å²) | At 300 K | Range of lengths (Å) | Range of σ² at 300 K |
| --- | --- | --- | --- | --- | --- | --- | --- |
| H–N | 6 | 1.028 | 0.0000 | 0.0054 | 0.0054 | 1.026 to 1.031 | 0.0053 to 0.0054 |
| Mn–H from 2.52 Å | 6 | 2.575 | 0.0012 | 0.0176 | 0.0201 | 2.523 to 2.621 | 0.0194 to 0.0212 |
| Mn–H from 3.31 Å | 1 | 3.306 | 0.0000 | 0.0211 | 0.0357 | 3.306 to 3.306 | 0.0357 to 0.0357 |
| Mn–N | 21 | 2.086 | 0.0007 | 0.0033 | 0.0045 | 2.042 to 2.136 | 0.0040 to 0.0056 |
| Sn–N | 45 | 2.138 | 0.0043 | 0.0028 | 0.0038 | 2.014 to 2.285 | 0.0025 to 0.0074 |

#### Pair distribution

Every pair within 13.5 Å adds a Gaussian of variance σ² at its distance. With ρᵢⱼ(r) the pairs of two elements per Å and per atom, each counted from both of its atoms, ρ the atoms per Å³ and w an element's weight, G(r) = Σ wᵢ·wⱼ·ρᵢⱼ(r)/(⟨w⟩²·r) − 4πr·ρ. Here ρ = 1/17.636. For X-rays w is taken as the atomic number, and for neutrons it is the natural element's scattering length in pymatgen's table. That length is negative for H and Mn, whose pairs with the other elements give negative peaks. At 300 K, in 1/Å²:

| r (Å) | X-rays | neutrons |
| --- | --- | --- |
| 1.20 | −0.85 | −0.95 |
| 1.30 | −0.93 | −0.93 |
| 1.40 | −1.00 | −1.00 |
| 1.50 | −1.07 | −1.07 |
| 1.60 | −1.14 | −1.14 |
| 1.70 | −1.21 | −1.21 |
| 1.80 | −1.28 | −1.28 |
| 1.90 | −1.32 | −1.34 |
| 2.00 | −0.59 | −0.03 |
| 2.10 | 0.48 | 3.22 |
| 2.20 | −0.27 | 3.47 |
| 2.30 | −1.33 | −0.19 |
| 2.40 | −1.66 | −1.57 |
| 2.50 | −1.74 | −1.94 |
| 2.60 | −1.77 | −2.20 |
| 2.70 | −1.55 | −2.30 |
| 2.80 | −0.51 | −1.99 |
| 2.90 | −0.55 | −2.06 |
| 3.00 | −1.00 | −2.05 |
| 3.10 | −0.46 | −1.11 |
| 3.20 | 1.02 | 1.45 |
| 3.30 | 4.33 | 6.16 |
| 3.40 | 5.90 | 7.32 |
| 3.50 | 4.03 | 3.12 |
| 3.60 | 2.65 | −0.11 |
| 3.70 | 1.07 | −1.18 |
| 3.80 | −0.04 | −0.73 |
| 3.90 | −0.15 | 0.98 |
| 4.00 | −0.12 | 2.29 |
| 4.10 | −0.34 | 2.09 |
| 4.20 | −0.48 | 1.25 |
| 4.30 | −0.52 | 0.12 |
| 4.40 | −0.71 | −1.01 |
| 4.50 | −1.02 | −1.67 |
| 4.60 | −1.20 | −1.69 |
| 4.70 | −1.07 | −1.28 |
| 4.80 | −0.75 | −1.20 |
| 4.90 | −0.63 | −1.85 |
| 5.00 | −1.04 | −2.45 |
| 5.10 | −1.44 | −1.70 |
| 5.20 | −1.52 | −0.10 |
| 5.30 | −1.64 | 0.55 |
| 5.40 | −1.79 | −0.02 |
| 5.50 | −1.81 | −1.09 |
| 5.60 | −1.18 | −0.96 |
| 5.70 | 0.65 | 1.16 |
| 5.80 | 2.85 | 3.43 |
| 5.90 | 3.49 | 2.93 |
| 6.00 | 2.49 | 0.65 |
| 6.10 | 1.44 | −0.23 |
| 6.20 | 1.21 | 0.63 |
| 6.30 | 0.97 | 1.41 |
| 6.40 | 0.16 | 1.09 |
| 6.50 | −0.42 | 0.38 |
| 6.60 | 0.01 | 0.58 |
| 6.70 | 0.73 | 1.16 |
| 6.80 | 0.52 | 0.68 |
| 6.90 | 0.00 | −0.09 |
| 7.00 | 0.06 | 0.16 |
| 7.10 | −0.07 | 0.31 |
| 7.20 | −0.79 | −0.51 |
| 7.30 | −1.35 | −1.31 |
| 7.40 | −1.20 | −1.35 |
| 7.50 | −0.43 | −1.02 |
| 7.60 | 0.51 | −0.84 |
| 7.70 | 1.04 | −0.52 |
| 7.80 | 0.91 | 0.34 |
| 7.90 | 0.28 | 0.97 |
| 8.00 | −0.74 | 0.51 |

#### Kinetic energies and isotopes

An atom's kinetic energy K is half of its share of every mode's energy, and its mean force constant is its mass times its mean square angular frequency. K exceeds the classical 3kT/2 by an amount that, when hot, goes as the force constant over the mass, so among one element's sites the stiffest draws the heavy isotopes most. Modes too soft to count elsewhere are given their classical energy here. For a nominal isotope one unit heavier than the element's mean mass m, whether or not it has one, ln β = (K/kT − 3/2)/(m + 1), to first order in the mass. For the first site below at 300 K that is (153.558/25.852 − 1.5)/(1.01 + 1) = 2211.11×10⁻³. Between two phases at equilibrium the difference of their 1000 ln β is the vibrational part of the fractionation, per thousand. In the heaviest elements the nucleus's size matters more.

| Element | Atoms | Nearest neighbour (Å) | K at 20 K (meV) | K at 300 K | K at 600 K | Force constant (N/m) | 1000 ln β at 300 K | At 600 K |
| --- | --- | --- | --- | --- | --- | --- | --- | --- |
| H | 1 | 1.031 | 151.210 | 153.558 | 167.714 | 233 | 2211.11 | 868.39 |
| H | 1 | 1.026 | 146.223 | 149.215 | 165.199 | 232 | 2127.43 | 844.17 |
| H | 1 | 1.029 | 146.286 | 149.155 | 164.835 | 229 | 2126.29 | 840.67 |
| H | 1 | 1.027 | 145.318 | 148.597 | 164.974 | 233 | 2115.52 | 842.01 |
| H | 1 | 1.029 | 148.605 | 151.248 | 166.311 | 232 | 2166.60 | 854.88 |
| H | 1 | 1.029 | 146.865 | 149.699 | 165.322 | 231 | 2136.76 | 845.35 |
| N | 1 | 1.031 | 45.630 | 58.401 | 89.996 | 365 | 50.58 | 16.03 |
| N | 1 | 2.106 | 46.531 | 56.459 | 87.071 | 217 | 45.57 | 12.26 |
| N | 1 | 2.054 | 47.200 | 57.239 | 87.578 | 230 | 47.58 | 12.92 |
| N | 1 | 2.125 | 45.192 | 55.436 | 86.480 | 203 | 42.94 | 11.50 |
| N | 1 | 1.026 | 45.843 | 58.363 | 89.976 | 368 | 50.48 | 16.01 |
| N | 1 | 2.014 | 46.541 | 56.780 | 87.299 | 223 | 46.40 | 12.56 |
| N | 1 | 2.042 | 46.449 | 56.540 | 87.124 | 218 | 45.78 | 12.33 |
| N | 1 | 1.029 | 44.821 | 57.783 | 89.634 | 358 | 48.99 | 15.57 |
| N | 1 | 2.052 | 48.464 | 58.021 | 88.018 | 240 | 49.60 | 13.48 |
| N | 1 | 1.027 | 47.849 | 59.935 | 90.912 | 392 | 54.53 | 17.21 |
| N | 1 | 2.136 | 44.665 | 55.101 | 86.279 | 198 | 42.07 | 11.24 |
| N | 1 | 2.020 | 46.637 | 56.800 | 87.301 | 223 | 46.45 | 12.56 |
| N | 1 | 2.126 | 44.779 | 55.177 | 86.322 | 199 | 42.27 | 11.30 |
| N | 1 | 1.029 | 45.391 | 57.939 | 89.733 | 361 | 49.39 | 15.69 |
| N | 1 | 2.051 | 47.710 | 57.549 | 87.754 | 234 | 48.38 | 13.14 |
| N | 1 | 2.100 | 46.543 | 56.439 | 87.054 | 217 | 45.52 | 12.24 |
| N | 1 | 1.029 | 45.253 | 58.039 | 89.787 | 362 | 49.65 | 15.76 |
| N | 1 | 2.018 | 46.997 | 57.079 | 87.467 | 227 | 47.17 | 12.77 |
| Mn | 1 | 2.042 | 16.551 | 41.760 | 79.095 | 136 | 2.06 | 0.53 |
| Mn | 1 | 2.068 | 18.376 | 42.342 | 79.398 | 162 | 2.46 | 0.64 |
| Mn | 1 | 2.071 | 15.425 | 41.823 | 79.143 | 140 | 2.11 | 0.55 |
| Mn | 1 | 2.052 | 18.454 | 42.387 | 79.424 | 165 | 2.50 | 0.65 |
| Mn | 1 | 2.072 | 16.264 | 41.986 | 79.224 | 147 | 2.22 | 0.58 |
| Mn | 1 | 2.049 | 18.515 | 42.399 | 79.429 | 165 | 2.50 | 0.65 |
| Sn | 1 | 2.020 | 16.660 | 42.198 | 79.356 | 345 | 1.11 | 0.29 |
| Sn | 1 | 2.801 | 7.610 | 39.454 | 77.897 | 64 | 0.22 | 0.06 |
| Sn | 1 | 2.075 | 14.188 | 41.451 | 78.957 | 269 | 0.86 | 0.23 |
| Sn | 1 | 2.285 | 7.948 | 39.418 | 77.879 | 61 | 0.21 | 0.05 |
| Sn | 1 | 2.014 | 16.629 | 42.170 | 79.341 | 342 | 1.10 | 0.29 |
| Sn | 1 | 2.825 | 7.625 | 39.376 | 77.857 | 57 | 0.19 | 0.05 |
| Sn | 1 | 2.176 | 11.316 | 40.488 | 78.443 | 169 | 0.55 | 0.14 |
| Sn | 1 | 2.170 | 7.921 | 39.521 | 77.934 | 72 | 0.24 | 0.06 |
| Sn | 1 | 2.134 | 14.573 | 41.155 | 78.781 | 233 | 0.77 | 0.20 |
| Sn | 1 | 2.889 | 7.078 | 39.285 | 77.811 | 48 | 0.16 | 0.04 |
| Sn | 1 | 2.250 | 8.071 | 39.461 | 77.902 | 65 | 0.22 | 0.06 |
| Sn | 1 | 2.127 | 14.015 | 40.953 | 78.674 | 213 | 0.70 | 0.18 |
| Sn | 1 | 2.853 | 7.694 | 39.418 | 77.878 | 61 | 0.21 | 0.05 |
| Sn | 1 | 2.163 | 8.070 | 39.554 | 77.952 | 75 | 0.25 | 0.06 |
| Sn | 1 | 2.087 | 14.638 | 41.222 | 78.819 | 241 | 0.79 | 0.20 |
| Sn | 1 | 2.842 | 7.678 | 39.377 | 77.857 | 57 | 0.19 | 0.05 |
| Sn | 1 | 2.171 | 11.622 | 40.585 | 78.495 | 179 | 0.58 | 0.15 |
| Sn | 1 | 2.255 | 7.876 | 39.429 | 77.885 | 62 | 0.21 | 0.05 |
| Sn | 1 | 2.130 | 14.453 | 41.102 | 78.753 | 228 | 0.75 | 0.19 |
| Sn | 1 | 2.018 | 16.712 | 42.225 | 79.370 | 348 | 1.11 | 0.29 |
| Sn | 1 | 2.843 | 7.537 | 39.360 | 77.848 | 55 | 0.19 | 0.05 |
| Sn | 1 | 2.180 | 11.735 | 40.602 | 78.503 | 181 | 0.59 | 0.15 |
| Sn | 1 | 2.166 | 8.866 | 39.658 | 78.004 | 85 | 0.28 | 0.07 |
| Sn | 1 | 2.086 | 14.467 | 41.147 | 78.779 | 233 | 0.77 | 0.20 |

### Limits

As a test, six supercells were drawn from the harmonic phonons' own distribution of displacements, with zero-point motion. This is the rms force that the harmonic constants miss in them, as a share of the whole, at the first of 100, 300 and 600 K where it passes 40%. The test's supercell is smaller than the phonons', and has harmonic constants of its own. A large share need not shift an element's mean frequency much.

| T (K) | All atoms of ordering F2-1 | H | N | Mn | Sn |
| --- | --- | --- | --- | --- | --- |
| 100 | 40% | 44% | 40% | 20% | 20% |
| 600 | 43% | 48% | 43% | 30% | 37% |

| T (K) | All atoms of ordering F2-8 | H | N | Mn | Sn |
| --- | --- | --- | --- | --- | --- |
| 100 | 38% | 42% | 38% | 19% | 21% |
| 600 | 40% | 46% | 40% | 33% | 34% |

The motion is harmonic, so the peaks are symmetric. These values have no error bar of their own. With the force constants interpolated between the supercell's own wave vectors, ordering F2-1 has imaginary modes down to 1.39i THz, which are left out of any sum that meets them. At q = (−2/5, −1/10, −1/10) in the conventional cell's reciprocal axes, interpolation gives 1.39i THz, and a supercell that holds that wave vector gives 1.40i THz. So the structure may distort when cold, and values that hang on the lowest modes are unsure. The potential has no spins, so magnetic order, its heat capacity and its coupling to the lattice are left out. With the force constants interpolated between the supercell's own wave vectors, ordering F2-8 has imaginary modes down to 1.35i THz, which are left out of any sum that meets them. At q = (1/3, 1/6, −1/3) in the conventional cell's reciprocal axes, interpolation gives 1.35i THz, and a supercell that holds that wave vector gives 1.34i THz. So the structure may distort when cold, and values that hang on the lowest modes are unsure. In ordering F2-1 43% of the rms force at 600 K isn't harmonic, so its values at that temperature and above are rough. For H in ordering F2-1 44% of the rms force isn't harmonic at 100 K, so that element's motion is rough from there. In ordering F2-8 40% of the rms force at 600 K isn't harmonic, so its values at that temperature and above are rough. For H in ordering F2-8 42% of the rms force isn't harmonic at 100 K, so that element's motion is rough from there. No separate long-range electric term is added to the phonons, so the splitting of longitudinal from transverse optical modes is missing at Γ and rough near it. A shell ends at the widest gap in its distances that begins within 1.35 times the shortest. For loose contacts a small change of structure can move that end far, so their counts and means can't be compared between polymorphs. The Mn–H contacts stop at 3.266 Å, and the next is at 4.114 Å. Hydrogen's ln β is rough, since it is first order in a mass that doubles.

## Fermi surface and conduction of MnSn4HN3 (F2)

The bands are VASP's, in r²SCAN, with a Hubbard U where the polymorph has one.

The values are those of state F2-1, which stands for 88% of the polymorph at 300 K. The other orderings are left out.

The cell, in Å, is the one relaxed in r²SCAN+rVV10, with 54 atoms. Tensors are in its Cartesian frame.

```
    6.7947     0.0000     0.0000
   -1.7751     8.6686     0.0000
   -1.4205    -2.9063    16.3415
```

The density was found in r²SCAN+U, in VASP, with plane waves to 500 eV on a 5×4×2 mesh. 6 atoms start with a moment (parallel, which needn't be the lowest order), and on the density's mesh the cell ends with 29.40 μB. The moments are kept fully ordered at every temperature. U − J is 2.4 eV on Mn, as fixed by matching HSE06's moment in this compound. The levels were then calculated on a 10×8×4 mesh, at 164 distinct points, and BoltzTraP2's Fourier series carried them to a 75×63×33 one. All that took 21248 s on 60 CPUs (AMD EPYC). These are the levels of the 8 bands that come nearest to the Fermi level, in eV from VASP's value of it, at the 120 points where one is nearest.

| k | Band 275↑ | Band 276↑ | Band 277↑ | Band 244↓ | Band 245↓ | Band 246↓ | Band 247↓ | Band 248↓ |
| --- | --- | --- | --- | --- | --- | --- | --- | --- |
| (0.4, 0.375, 0.25) | −0.075 | 0.000 | 0.465 | −0.649 | −0.214 | −0.130 | 0.280 | 0.414 |
| (−0.1, 0.125, 0) | −0.490 | −0.413 | −0.373 | −1.177 | −0.874 | −0.633 | −0.500 | −0.001 |
| (0.4, 0.375, 0) | −0.075 | −0.002 | 0.487 | −0.652 | −0.219 | −0.121 | 0.271 | 0.423 |
| (0.4, 0.5, 0) | −0.107 | 0.077 | 0.123 | −0.880 | −0.327 | −0.097 | 0.002 | 0.335 |
| (0.1, −0.125, 0.25) | −0.459 | −0.375 | −0.329 | −1.188 | −0.878 | −0.534 | −0.462 | 0.002 |
| (−0.1, 0.125, 0.5) | −0.437 | −0.368 | −0.179 | −1.165 | −0.882 | −0.503 | −0.314 | 0.002 |
| (−0.1, 0.125, 0.25) | −0.428 | −0.386 | −0.301 | −1.159 | −0.879 | −0.513 | −0.442 | −0.003 |
| (0.1, −0.375, 0.25) | −0.767 | −0.286 | 0.003 | −1.366 | −1.270 | −0.440 | −0.156 | 0.169 |
| (0.4, 0.5, 0.5) | −0.095 | 0.076 | 0.121 | −0.866 | −0.317 | −0.087 | 0.003 | 0.311 |
| (0, −0.25, 0.25) | −0.547 | −0.239 | −0.004 | −1.263 | −0.846 | −0.400 | −0.130 | 0.383 |
| (0.4, −0.25, 0.25) | −0.110 | −0.067 | −0.004 | −0.861 | −0.317 | −0.243 | −0.166 | 0.234 |
| (−0.3, −0.25, 0.25) | 0.417 | 0.546 | 0.767 | −0.004 | 0.260 | 0.402 | 0.556 | 0.706 |
| (0, 0.25, 0) | −0.570 | −0.282 | 0.005 | −1.233 | −0.857 | −0.464 | −0.127 | 0.387 |
| (−0.4, 0.5, 0.25) | −0.127 | 0.071 | 0.124 | −0.892 | −0.325 | −0.094 | −0.005 | 0.326 |
| (0.2, 0.25, 0.5) | 0.224 | 0.403 | 0.740 | −0.409 | −0.006 | 0.226 | 0.496 | 0.722 |
| (0.1, 0.375, 0.5) | −0.405 | 0.228 | 0.516 | −1.193 | −0.689 | −0.006 | 0.297 | 0.598 |
| (0.1, 0.5, 0.5) | −0.689 | 0.318 | 0.374 | −1.296 | −1.093 | 0.006 | 0.235 | 0.376 |
| (−0.2, −0.375, 0.25) | 0.022 | 0.251 | 0.542 | −0.791 | −0.180 | 0.007 | 0.376 | 0.487 |
| (0, 0.25, 0.5) | −0.541 | −0.054 | 0.007 | −1.238 | −0.850 | −0.250 | −0.094 | 0.407 |
| (−0.3, 0.25, 0.5) | −0.598 | −0.470 | −0.007 | −1.149 | −0.919 | −0.709 | −0.198 | 0.037 |
| (−0.3, 0.25, 0) | −0.617 | −0.470 | −0.008 | −1.130 | −0.909 | −0.729 | −0.206 | −0.091 |
| (0.1, 0.25, 0.25) | −0.139 | 0.008 | 0.637 | −0.928 | −0.389 | −0.180 | 0.392 | 0.616 |
| (0.3, 0.5, 0.25) | −0.541 | −0.265 | 0.192 | −0.980 | −0.665 | −0.398 | −0.008 | 0.217 |
| (0.3, 0.375, 0.5) | −0.008 | 0.351 | 0.560 | −0.261 | −0.164 | 0.230 | 0.323 | 0.439 |
| (0, 0, 0.25) | −0.548 | −0.419 | −0.292 | −0.936 | −0.791 | −0.639 | −0.483 | −0.010 |
| (−0.2, 0.25, 0.25) | −0.693 | −0.520 | −0.356 | −1.332 | −1.301 | −0.864 | −0.530 | −0.197 |
| (0.3, 0.375, 0.25) | −0.010 | 0.360 | 0.509 | −0.264 | −0.168 | 0.238 | 0.292 | 0.447 |
| (0, 0, 0.5) | −0.471 | −0.354 | −0.235 | −0.939 | −0.778 | −0.602 | −0.351 | 0.010 |
| (0.3, 0.5, 0.5) | −0.525 | −0.281 | 0.166 | −0.961 | −0.665 | −0.410 | −0.010 | 0.238 |
| (0, 0.25, 0.25) | −0.555 | −0.111 | 0.011 | −1.212 | −0.860 | −0.312 | −0.102 | 0.412 |
| (0.2, 0, 0.5) | −0.272 | −0.043 | 0.011 | −0.684 | −0.414 | −0.218 | −0.128 | −0.060 |
| (0.4, 0.375, 0.5) | −0.072 | −0.011 | 0.469 | −0.638 | −0.211 | −0.137 | 0.298 | 0.413 |
| (0.4, 0.5, 0.25) | −0.076 | 0.086 | 0.119 | −0.855 | −0.320 | −0.089 | 0.012 | 0.321 |
| (−0.4, 0.25, 0.5) | −0.142 | −0.062 | −0.012 | −0.868 | −0.327 | −0.245 | −0.168 | 0.258 |
| (−0.4, −0.375, 0.25) | −0.072 | −0.013 | 0.496 | −0.642 | −0.217 | −0.127 | 0.291 | 0.424 |
| (0, 0.125, 0) | −0.589 | −0.416 | 0.014 | −1.203 | −0.919 | −0.667 | −0.109 | 0.276 |
| (0.2, 0.375, 0) | 0.028 | 0.231 | 0.514 | −0.792 | −0.196 | −0.014 | 0.379 | 0.504 |
| (0, 0.125, 0.25) | −0.515 | −0.326 | 0.015 | −1.217 | −0.924 | −0.477 | −0.100 | 0.277 |
| (0, −0.375, 0.25) | −0.688 | −0.015 | 0.411 | −1.296 | −1.098 | −0.201 | 0.182 | 0.405 |
| (−0.3, 0.25, 0.25) | −0.608 | −0.482 | −0.042 | −1.143 | −0.922 | −0.719 | −0.215 | −0.016 |
| (0, −0.125, 0.25) | −0.561 | −0.371 | 0.016 | −1.204 | −0.919 | −0.549 | −0.101 | 0.276 |
| (0.2, 0, 0.25) | −0.277 | −0.097 | 0.017 | −0.685 | −0.429 | −0.261 | −0.154 | −0.073 |
| (−0.3, −0.375, 0.25) | −0.017 | 0.349 | 0.467 | −0.257 | −0.174 | 0.220 | 0.324 | 0.388 |
| (0.2, −0.25, 0.25) | −0.682 | −0.510 | −0.357 | −1.331 | −1.303 | −0.874 | −0.528 | −0.231 |
| (0.2, 0, 0) | −0.322 | −0.207 | 0.018 | −0.691 | −0.491 | −0.334 | −0.149 | −0.094 |
| (0.5, 0.25, 0) | −0.177 | −0.063 | 0.018 | −0.472 | −0.358 | −0.205 | −0.098 | 0.302 |
| (0.3, 0.375, 0) | −0.018 | 0.359 | 0.431 | −0.260 | −0.178 | 0.213 | 0.293 | 0.418 |
| (0, 0.125, 0.5) | −0.500 | −0.221 | 0.018 | −1.213 | −0.923 | −0.359 | −0.089 | 0.275 |
| (0.2, 0.125, 0.25) | 0.019 | 0.376 | 0.566 | −0.419 | −0.131 | 0.210 | 0.358 | 0.556 |
| (−0.4, −0.125, 0.25) | 0.235 | 0.406 | 0.468 | −0.555 | 0.019 | 0.285 | 0.348 | 0.616 |
| (−0.2, 0.125, 0.25) | −0.561 | −0.263 | −0.153 | −0.897 | −0.870 | −0.504 | −0.324 | −0.178 |
| (0.3, 0.25, 0) | 0.408 | 0.542 | 0.764 | −0.023 | 0.263 | 0.391 | 0.576 | 0.711 |
| (0.3, 0.25, 0.25) | 0.435 | 0.540 | 0.773 | 0.023 | 0.274 | 0.391 | 0.610 | 0.710 |
| (0.5, 0.25, 0.25) | −0.166 | −0.065 | 0.023 | −0.482 | −0.360 | −0.209 | −0.103 | 0.297 |
| (−0.3, −0.125, 0.25) | 0.164 | 0.520 | 0.658 | −0.131 | 0.023 | 0.375 | 0.495 | 0.754 |
| (−0.3, 0.125, 0.5) | −0.310 | −0.276 | −0.102 | −0.632 | −0.506 | −0.403 | −0.262 | 0.023 |
| (−0.2, 0.375, 0.25) | −0.710 | −0.651 | −0.325 | −1.254 | −1.040 | −0.970 | −0.439 | −0.024 |
| (0.4, 0.125, 0) | 0.239 | 0.376 | 0.457 | −0.564 | 0.025 | 0.258 | 0.341 | 0.626 |
| (−0.2, 0, 0.25) | −0.290 | −0.178 | 0.026 | −0.691 | −0.446 | −0.301 | −0.130 | −0.094 |
| (0.3, 0.5, 0) | −0.540 | −0.266 | 0.152 | −0.980 | −0.669 | −0.393 | −0.027 | 0.203 |
| (−0.3, 0.5, 0.25) | −0.524 | −0.283 | 0.127 | −0.963 | −0.669 | −0.405 | −0.027 | 0.224 |
| (0.5, −0.25, 0.25) | −0.178 | −0.055 | 0.027 | −0.469 | −0.364 | −0.203 | −0.094 | 0.325 |
| (−0.2, 0.375, 0.5) | −0.700 | −0.642 | −0.321 | −1.259 | −1.051 | −0.964 | −0.439 | 0.027 |
| (−0.4, 0.25, 0) | −0.107 | −0.069 | −0.028 | −0.870 | −0.308 | −0.259 | −0.167 | 0.207 |
| (0.3, −0.125, 0.25) | −0.326 | −0.279 | −0.101 | −0.628 | −0.508 | −0.401 | −0.265 | −0.028 |
| (0, 0, 0) | −0.635 | −0.438 | −0.318 | −0.932 | −0.859 | −0.670 | −0.567 | −0.029 |
| (0.3, 0.125, 0.5) | 0.264 | 0.535 | 0.653 | −0.064 | 0.029 | 0.393 | 0.519 | 0.768 |
| (0.4, 0.125, 0.5) | 0.253 | 0.406 | 0.529 | −0.557 | 0.029 | 0.299 | 0.343 | 0.671 |
| (−0.2, 0.125, 0.5) | −0.555 | −0.226 | −0.111 | −0.900 | −0.858 | −0.489 | −0.264 | −0.116 |
| (−0.3, 0.125, 0) | −0.346 | −0.289 | −0.098 | −0.629 | −0.522 | −0.402 | −0.269 | −0.110 |
| (−0.4, 0.25, 0.25) | −0.142 | −0.063 | −0.033 | −0.875 | −0.322 | −0.257 | −0.169 | 0.235 |
| (0, 0.5, 0.5) | −0.738 | 0.277 | 0.393 | −1.462 | −1.222 | 0.033 | 0.190 | 0.536 |
| (0.3, 0.125, 0) | 0.161 | 0.513 | 0.662 | −0.157 | 0.034 | 0.357 | 0.498 | 0.721 |
| (0.3, −0.25, 0.25) | −0.605 | −0.460 | 0.034 | −1.137 | −0.907 | −0.717 | −0.188 | −0.035 |
| (0.5, 0.25, 0.5) | −0.169 | −0.057 | 0.034 | −0.479 | −0.366 | −0.207 | −0.098 | 0.315 |
| (0, 0.375, 0) | −0.689 | −0.035 | 0.410 | −1.288 | −1.103 | −0.251 | 0.205 | 0.413 |
| (0.4, 0.125, 0.25) | 0.259 | 0.392 | 0.492 | −0.564 | 0.036 | 0.277 | 0.332 | 0.667 |
| (−0.1, 0.375, 0) | −0.781 | −0.277 | −0.037 | −1.355 | −1.264 | −0.433 | −0.203 | 0.162 |
| (0.2, −0.125, 0.25) | −0.548 | −0.218 | −0.157 | −0.902 | −0.869 | −0.487 | −0.336 | −0.172 |
| (0.2, 0.25, 0) | 0.039 | 0.376 | 0.771 | −0.419 | −0.137 | 0.190 | 0.516 | 0.799 |
| (−0.1, 0.25, 0) | −0.639 | −0.629 | −0.284 | −1.365 | −1.120 | −0.765 | −0.452 | −0.074 |
| (0.1, 0.5, 0.25) | −0.695 | 0.221 | 0.365 | −1.306 | −1.105 | −0.041 | 0.186 | 0.373 |
| (−0.1, 0.25, 0.25) | −0.626 | −0.608 | −0.129 | −1.331 | −1.117 | −0.758 | −0.296 | −0.073 |
| (0.3, 0.25, 0.5) | 0.458 | 0.546 | 0.779 | 0.042 | 0.268 | 0.404 | 0.606 | 0.695 |
| (0.1, 0, 0) | −0.502 | −0.420 | −0.285 | −0.888 | −0.727 | −0.595 | −0.519 | 0.043 |
| (−0.4, 0.375, 0.25) | −0.366 | 0.043 | 0.260 | −0.644 | −0.474 | −0.173 | 0.108 | 0.218 |
| (0.3, 0.125, 0.25) | 0.235 | 0.521 | 0.658 | −0.094 | 0.044 | 0.373 | 0.516 | 0.734 |
| (0.2, 0.25, 0.25) | 0.187 | 0.396 | 0.758 | −0.406 | −0.044 | 0.213 | 0.517 | 0.761 |
| (−0.1, 0.375, 0.5) | −0.748 | −0.280 | 0.140 | −1.361 | −1.240 | −0.434 | −0.045 | 0.185 |
| (0.2, 0.375, 0.25) | 0.054 | 0.356 | 0.511 | −0.786 | −0.181 | 0.046 | 0.385 | 0.479 |
| (−0.3, 0.375, 0) | −0.685 | −0.417 | −0.148 | −1.222 | −1.040 | −0.734 | −0.343 | 0.047 |
| (−0.1, 0.5, 0.25) | −0.703 | 0.245 | 0.372 | −1.310 | −1.081 | −0.050 | 0.235 | 0.380 |
| (0.1, 0.25, 0.5) | −0.126 | 0.050 | 0.611 | −0.941 | −0.367 | −0.133 | 0.379 | 0.576 |
| (0, 0.5, 0.25) | −0.752 | 0.196 | 0.388 | −1.461 | −1.219 | −0.051 | 0.192 | 0.567 |
| (0.2, 0.375, 0.5) | 0.052 | 0.370 | 0.547 | −0.786 | −0.170 | 0.068 | 0.394 | 0.475 |
| (−0.3, 0.125, 0.25) | −0.324 | −0.285 | −0.103 | −0.637 | −0.516 | −0.405 | −0.265 | −0.053 |
| (0.3, 0, 0) | −0.108 | 0.054 | 0.200 | −0.555 | −0.303 | −0.111 | 0.110 | 0.230 |
| (−0.1, 0, 0.25) | −0.475 | −0.395 | −0.236 | −0.865 | −0.664 | −0.615 | −0.427 | 0.056 |
| (0.1, 0.375, 0.25) | −0.405 | 0.214 | 0.493 | −1.192 | −0.697 | −0.057 | 0.313 | 0.623 |
| (−0.4, −0.25, 0.25) | 0.247 | 0.362 | 0.513 | −0.346 | 0.057 | 0.272 | 0.333 | 0.549 |
| (0.4, 0.25, 0.5) | 0.247 | 0.357 | 0.573 | −0.342 | 0.057 | 0.267 | 0.322 | 0.577 |
| (−0.4, 0.125, 0) | −0.216 | −0.085 | 0.058 | −0.722 | −0.446 | −0.268 | −0.080 | 0.077 |
| (0.2, 0.5, 0) | −0.374 | −0.248 | 0.194 | −1.209 | −0.625 | −0.412 | 0.058 | 0.157 |
| (0.5, 0.5, 0.5) | −0.262 | 0.127 | 0.211 | −0.578 | −0.349 | −0.085 | 0.058 | 0.386 |
| (0.4, 0.25, 0) | 0.238 | 0.363 | 0.479 | −0.352 | 0.059 | 0.272 | 0.311 | 0.542 |
| (0.4, 0.25, 0.25) | 0.240 | 0.356 | 0.543 | −0.348 | 0.059 | 0.282 | 0.288 | 0.568 |
| (−0.2, 0.125, 0) | −0.554 | −0.302 | −0.186 | −0.897 | −0.882 | −0.514 | −0.420 | −0.194 |
| (−0.2, 0.375, 0) | −0.718 | −0.648 | −0.315 | −1.303 | −1.049 | −0.974 | −0.429 | −0.117 |
| (0.1, −0.25, 0.25) | −0.642 | −0.615 | −0.220 | −1.369 | −1.135 | −0.767 | −0.371 | −0.072 |
| (−0.4, 0.125, 0.25) | −0.219 | −0.095 | 0.062 | −0.720 | −0.449 | −0.269 | −0.083 | 0.077 |
| (0.4, −0.125, 0.25) | −0.219 | −0.074 | 0.063 | −0.718 | −0.449 | −0.263 | −0.083 | 0.095 |
| (−0.4, 0.375, 0.5) | −0.355 | 0.064 | 0.270 | −0.642 | −0.465 | −0.161 | 0.108 | 0.221 |
| (0.4, 0, 0) | −0.204 | 0.185 | 0.331 | −0.764 | −0.360 | 0.065 | 0.144 | 0.333 |
| (0.5, 0.5, 0.25) | −0.256 | 0.127 | 0.205 | −0.575 | −0.351 | −0.082 | 0.065 | 0.395 |
| (−0.2, −0.25, 0.25) | 0.065 | 0.385 | 0.749 | −0.422 | −0.104 | 0.202 | 0.478 | 0.796 |
| (0.1, 0.375, 0) | −0.419 | 0.066 | 0.525 | −1.208 | −0.699 | −0.158 | 0.316 | 0.663 |
| (0.1, 0, 0.25) | −0.475 | −0.336 | −0.265 | −0.878 | −0.652 | −0.589 | −0.422 | 0.066 |
| (−0.4, 0.125, 0.5) | −0.222 | −0.083 | 0.066 | −0.715 | −0.451 | −0.265 | −0.087 | 0.090 |
| (−0.1, 0.25, 0.5) | −0.627 | −0.602 | −0.068 | −1.329 | −1.135 | −0.759 | −0.212 | −0.066 |
| (0.2, −0.375, 0.25) | −0.704 | −0.636 | −0.312 | −1.313 | −1.060 | −0.969 | −0.431 | −0.067 |

For the density VASP printed:

```
       N       E                     dE             d eps       ncg     rms          rms(c)
DAV:   1     0.143125027422E+05    0.14313E+05   -0.88647E+04 40860   0.103E+04
DAV:   2     0.637809762922E+04   -0.79344E+04   -0.67309E+04 38055   0.236E+03
DAV:   3     0.154436732872E+04   -0.48337E+04   -0.45778E+04 45555   0.929E+02
DAV:   4    -0.282373893116E+03   -0.18267E+04   -0.17208E+04 56295   0.846E+02
DAV:   5    -0.849233717875E+03   -0.56686E+03   -0.51969E+03 57420   0.572E+02
DAV:   6    -0.999110098007E+03   -0.14988E+03   -0.14141E+03 58080   0.283E+02    0.770E+01
DAV:   7    -0.860798605424E+03    0.13831E+03   -0.35482E+02 52455   0.216E+02    0.355E+01
DAV:   8    -0.871316393145E+03   -0.10518E+02   -0.19060E+02 58080   0.898E+01    0.303E+01
DAV:   9    -0.870128607407E+03    0.11878E+01   -0.44607E+01 52770   0.677E+01    0.179E+01
DAV:  10    -0.873104266045E+03   -0.29757E+01   -0.35586E+01 58080   0.334E+01    0.144E+01
DAV:  11    -0.873424106152E+03   -0.31984E+00   -0.59685E+00 56625   0.270E+01    0.126E+01
DAV:  12    -0.873477163727E+03   -0.53058E-01   -0.22152E+00 57060   0.146E+01    0.239E+00
DAV:  13    -0.873487804553E+03   -0.10641E-01   -0.62861E-01 56280   0.101E+01    0.267E+00
DAV:  14    -0.873504581664E+03   -0.16777E-01   -0.26089E-01 58080   0.298E+00    0.162E+00
DAV:  15    -0.873509514572E+03   -0.49329E-02   -0.52431E-02 57300   0.200E+00    0.107E+00
DAV:  16    -0.873509202207E+03    0.31236E-03   -0.27039E-02 57540   0.175E+00    0.446E-01
DAV:  17    -0.873509720507E+03   -0.51830E-03   -0.10448E-02 56700   0.971E-01    0.168E-01
DAV:  18    -0.873509859042E+03   -0.13854E-03   -0.26864E-03 44310   0.558E-01    0.780E-02
DAV:  19    -0.873509855945E+03    0.30972E-05   -0.89181E-04 30450   0.257E-01    0.396E-02
DAV:  20    -0.873509868583E+03   -0.12638E-04   -0.29398E-04 25935   0.146E-01    0.191E-02
DAV:  21    -0.873509854529E+03    0.14055E-04   -0.13797E-04 25230   0.122E-01    0.166E-02
DAV:  22    -0.873509869592E+03   -0.15063E-04   -0.76176E-05 24405   0.121E-01    0.106E-02
DAV:  23    -0.873509875873E+03   -0.62813E-05   -0.55751E-05 23610   0.849E-02
   1 F= -.87350988E+03 E0= -.87349122E+03  d E =-.373178E-01  mag=    29.3989
```

### The Fermi surface

Counting the electrons on the fine mesh at 300 K puts the Fermi level +1 meV from VASP's. The sheets are:

| Band | Share of the zone filled | States per eV and cell | Speed (10⁶ m/s) | Width (eV) |
| --- | --- | --- | --- | --- |
| 274↑ | 0.949 | 0.206 | 1.1 | 1.25 |
| 275↑ | 0.840 | 0.571 | 0.73 | 1.24 |
| 276↑ | 0.581 | 1.20 | 0.70 | 1.20 |
| 277↑ | 0.297 | 0.932 | 0.67 | 1.15 |
| 278↑ | 0.044 | 0.551 | 0.41 | 1.25 |
| 244↓ | 0.992 | 0.163 | 0.49 | 1.50 |
| 245↓ | 0.921 | 0.364 | 0.75 | 1.58 |
| 246↓ | 0.780 | 0.768 | 0.74 | 1.38 |
| 247↓ | 0.423 | 0.895 | 0.72 | 1.18 |
| 248↓ | 0.159 | 0.886 | 0.50 | 1.11 |
| 249↓ | 0.015 | 0.182 | 0.61 | 1.02 |

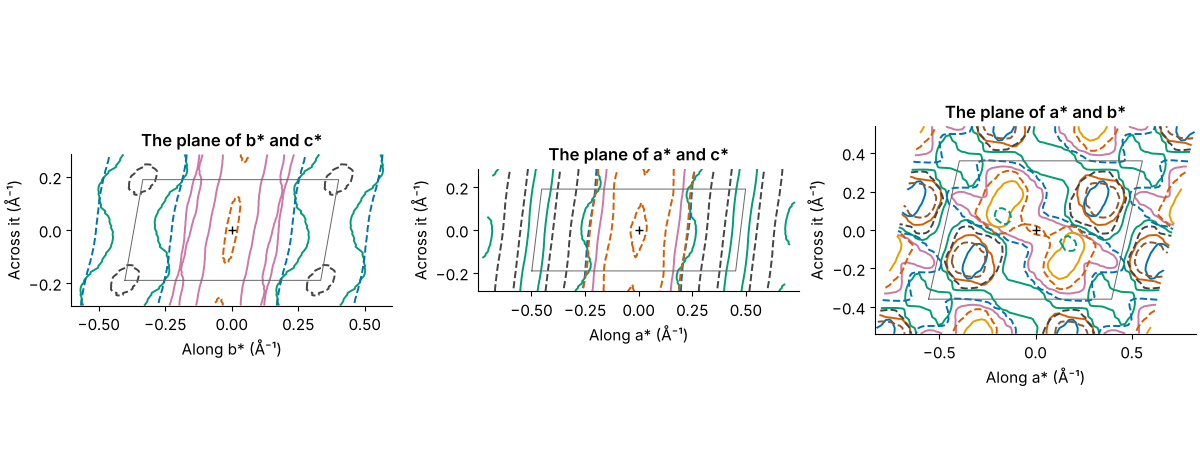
The Fermi surface of MnSn4HN3 (F2), cut by three planes through Γ, which the cross marks. The grey outline is one cell of the reciprocal lattice, whose a*, b* and c* lie along the Cartesian directions (0.97, 0.20, 0.12), (0.00, 0.98, 0.18) and (0.00, 0.00, 1.00). Colours tell neighbouring bands apart, and repeat. Dashed lines are those of spin ↓, the minority.

### Conduction

With one time τ between collisions, σ/τ = e² ∑ vv (−∂f/∂E) over a unit volume. At 300 K, in 10¹⁹ S/(m s), it is:

```
   22.625     3.250    -0.019
    3.250    27.783    -0.083
   -0.019    -0.083     0.744
```

Each principal value gives a plasma energy ħ√(σ/τε₀). With one free path λ instead, σ/λ is the same sum with each term over its speed. In 10¹⁴ S/m² it is:

```
    3.052     0.437     0.000
    0.437     3.679    -0.014
    0.000    -0.014     0.174
```

11 bands cross the Fermi level, with 0.12 states per eV and atom and a root mean square speed of 0.68×10⁶ m/s. The unscreened plasma energies along the principal axes are 0.60, 3.2 and 3.8 eV. The product of the resistivity and the free path is 43×10⁻¹⁶ Ω m², the inverse of the mean σ/λ, which is for grains side by side.

| T (K) | Fermi level (meV) | States per eV and atom | σ/τ (S/(m s)) | σ/τ on the coarser mesh | S (μV/K) | S on the coarser mesh |
| --- | --- | --- | --- | --- | --- | --- |
| 300 | +1 | 0.125 | 1.71×10²⁰ | 9.86×10¹⁹ | −1.3 | +2.0 |
| 600 | +3 | 0.126 | 1.69×10²⁰ | 9.69×10¹⁹ | −0.6 | +3.3 |
| 900 | +4 | 0.127 | 1.66×10²⁰ | 9.48×10¹⁹ | +0.6 | +4.3 |

### Limits

The crystal conducts over twenty times worse along (0.00, 0.00, 1.00) than across it, so band transport hardly applies that way. A mesh twice as coarse, on the same density, changes the mean σ/τ by 42%, and a Fourier series smooths the places where bands cross. Spin–orbit coupling is left out. The time between collisions wasn't calculated, since that needs the coupling to phonons, so no resistivity is predicted. One time for all carriers often gives a metal's Seebeck coefficient the wrong sign.
